# Simulated properties of TiMn2Se4O2, polymorph S15

The nominal charges in TiMn2Se4O2 are Ti +4, Mn +4, Se -2 and O -2. A structure search gave the polymorphs and their orderings their names. “The learned potential” is the interatomic potential of that search. Our DFT code, like VASP, is a plane-wave DFT code. r²SCAN+EpsX is a hybrid whose share of exact exchange is set by the crystal's calculated ε∞. These logs supplement a report on the compound, whose other calculations supply the inputs that aren't derived here.

S15, an ordered state, as relaxed in r²SCAN+rVV10 with no U, in fractional coordinates:
P1; a 3.746, b 7.385, c 12.340, α 77.8, β 89.5, γ 89.9
Ti 0.246 0.356 0.034
Ti 0.748 0.686 0.955
Mn 0.742 0.846 0.195
Mn 0.750 0.119 0.897
Mn 0.741 0.323 0.280
Mn 0.254 0.670 0.716
Se 0.752 0.887 0.765
Se 0.736 0.699 0.417
Se 0.754 0.421 0.733
Se 0.241 0.573 0.228
Se 0.239 0.298 0.590
Se 0.268 0.847 0.497
Se 0.243 0.104 0.213
Se 0.746 0.172 0.490
O 0.249 0.614 0.942
O 0.746 0.867 0.026
O 0.746 0.415 0.040
O 0.248 0.199 0.945
Ti has 5 Se/O at 1.75–2.57 Å; Mn has 5 or 6 Se/O at 2.06–2.74 Å (uncounted ones from 2.73); Se–Se contacts of 2.38–2.57 Å.
By those neighbours, the Ti polyhedra share corners and edges with one another and form chains; the Mn polyhedra share corners and edges with one another and form sheets. All the bonds between cations and anions together form isolated groups and sheets.

A calculation below may use another cell or other axes, or relax the structure again.

## Magnetism of TiMn2Se4O2, polymorph S15

These runs look for the magnetic ground state. They fix a Hubbard U, try several fillings of the open shells, and go on to compare spin orders where there are any to compare.

Starting structure, polymorph S15, as r²SCAN+rVV10 relaxed it
atoms  volume (Å³ an atom)
18     18.535

Our DFT code, linear response in r²SCAN+U, polymorph S15, in a first state, with U in = Mn 4.0 eV, cell repeated 2×1×1
Crystal: 36 atoms, lattice volume = 667.246 Å³
Mn (atom 6 and its equivalents): n₀ = 5.2045, χ₀ = -0.0701 eV⁻¹, χ = -0.0545 eV⁻¹, U = 4.061 eV
Mn (atom 7 and its equivalents): n₀ = 5.1860, χ₀ = -0.0565 eV⁻¹, χ = -0.0460 eV⁻¹, U = 4.024 eV
Mn (atom 8 and its equivalents): n₀ = 5.2160, χ₀ = -0.0755 eV⁻¹, χ = -0.0589 eV⁻¹, U = 3.720 eV
Mn (atom 9 and its equivalents): n₀ = 5.2255, χ₀ = -0.0782 eV⁻¹, χ = -0.0602 eV⁻¹, U = 3.817 eV

Our DFT code, linear response in r²SCAN+U, polymorph S15, in the lowest state of the search below, with U in = Mn 3.91 eV, cell repeated 2×1×1
Crystal: 36 atoms, lattice volume = 667.246 Å³
Mn (atom 6 and its equivalents): n₀ = 5.2062, χ₀ = -0.0711 eV⁻¹, χ = -0.0551 eV⁻¹, U = 4.076 eV
Mn (atom 7 and its equivalents): n₀ = 5.1873, χ₀ = -0.0573 eV⁻¹, χ = -0.0465 eV⁻¹, U = 4.045 eV
Mn (atom 8 and its equivalents): n₀ = 5.2180, χ₀ = -0.0767 eV⁻¹, χ = -0.0596 eV⁻¹, U = 3.733 eV
Mn (atom 9 and its equivalents): n₀ = 5.2275, χ₀ = -0.0795 eV⁻¹, χ = -0.0609 eV⁻¹, U = 3.835 eV



Occupation-matrix control in r²SCAN+U, polymorph S15, Mn with 3 electrons: 12 of 12 starts converged, and the lowest 10 end within 1 meV an ion of each other
above lowest (eV an ion)  gap (eV)  moments (μB)
0.0000                    0.05      Mn |m| 4.11 to 4.53

Our DFT code, U-ramping in r²SCAN+U, polymorph S15 (some columns)
ramp step   1: up U = 0.0000 eV  F+E_penalty+E_count = -66738.28141904 eV  (n_scf = 32, accepted)
ramp step   2: up U = 0.2500 eV  F+E_penalty+E_count = -66738.07876290 eV  (n_scf = 20, accepted)
ramp step   3: up U = 0.5000 eV  F+E_penalty+E_count = -66737.88334556 eV  (n_scf = 17, accepted)
ramp step   4: up U = 1.0000 eV  F+E_penalty+E_count = -66737.51106552 eV  (n_scf = 14, accepted)
ramp step   5: up U = 1.5000 eV  F+E_penalty+E_count = -66737.16080537 eV  (n_scf = 14, accepted)
ramp step   6: up U = 2.2500 eV  F+E_penalty+E_count = -66736.67138900 eV  (n_scf = 14, accepted)
ramp step   7: up U = 3.0000 eV  F+E_penalty+E_count = -66736.22168280 eV  (n_scf = 14, accepted)
ramp step   8: up U = 3.7500 eV  F+E_penalty+E_count = -66735.80857235 eV  (n_scf = 14, accepted)
ramp step   9: up U = 3.9100 eV  F+E_penalty+E_count = -66735.72472230 eV  (n_scf = 11, accepted)

The routes to the ground state at that U, polymorph S15. Each is named for its start, which the run is free to leave. The fillings tried have the nominal charge's count of electrons, or one within an electron of it. Where none of them beat the state that the search began with, an element's lowest filling is that state's
route                          E (eV)        gap (eV)  moments (μB)
lowest of all                  -66735.80044  0.158     Mn +4.09,-4.14,-4.48,+4.48
each element's lowest filling  -66735.72252  0.054     Mn +4.11,+4.16,+4.53,+4.50
Our code's search              -66735.80044  0.158     Mn +4.09,-4.14,-4.48,+4.48
U-ramping                      -66735.72252  0.054     Mn +4.11,+4.16,+4.53,+4.50

The state that goes on, after relaxation of the cell and atoms in r²SCAN+U+D4, polymorph S15
state      atoms  volume (Å³ an atom)  space group  E (eV)        gap (eV)  moments (μB)
filling 1  18     19.23                P1           -66738.03729  0.0       Mn +4.17,+4.22,+4.55,+4.56

The primitive cell to which the supercells and wavevectors below refer, and its spins, polymorph S15
a =   3.7730  -0.0075   0.0098  (Å; length 3.773)
b =  -0.0080   7.4718   0.0095  (Å; length 7.472)
c =   0.0306   2.6598  12.2817  (Å; length 12.566)
element  fractional position   moment (μB)
Mn       0.7491 0.8441 0.1970  +4.17
Mn       0.7552 0.1226 0.8968  +4.22
Mn       0.7502 0.3216 0.2805  +4.55
Mn       0.2545 0.6757 0.7080  +4.56

Collinear spin orders in r²SCAN+U, polymorph S15: the lowest 14 of 46, each against parallel spins in its own supercell (rows of the matrix on the primitive cell)
supercell    spins     above parallel (meV a primitive cell)  gap (eV)
101/011/002  uuuddudd  -37.179                                0.39
101/011/002  uduududd  -35.912                                0.47
110/020/001  uuuddddu  -34.614                                0.47
101/011/002  ududdudu  -34.099                                0.46
110/020/001  uuuudddd  -34.023                                0.47
101/010/002  uuuudddd  -31.121                                0.47
101/011/002  uuuddddu  -30.903                                0.46
101/010/002  uuuddudd  -30.643                                0.41
200/010/001  ududdudu  -30.509                                0.47
100/010/001  uddu      -30.347                                0.32
101/011/002  uuuudddd  -29.935                                0.45
101/011/002  udduduud  -29.729                                0.43
100/020/001  uududdud  -29.662                                0.35
101/011/002  udddduuu  -29.435                                0.42

The order that is called the lowest from here on, polymorph S15
uuuddudd in 101/011/002

Heisenberg fit, E = −Σ J s·s′ over pairs of unit spins within 7.0 Å, polymorph S15: 46 orders, rms energy 24.351 meV, rms miss of an order that is left out 4.603 meV
pair   distance (Å)  pairs a cell  J (meV)         error (meV)
Mn–Mn  3.77–3.77     4             -1.077          0.144
Mn–Mn  3.82–3.82     1             0.216           0.550
Mn–Mn  3.90–3.90     1             -2.883          0.574
Mn–Mn  3.93–3.93     1             -0.190          0.544
Mn–Mn  4.69–4.69     1             -2.299          0.549
Mn–Mn  4.71–4.71     1             -1.527          0.546
Mn–Mn  4.87–4.87     2             -2.858          0.338
Mn–Mn  5.34–5.36     2             -0.595          0.488
Mn–Mn  5.38–5.38     1             -1.879          0.652
Mn–Mn  5.43–5.44     3             -0.064          0.272
Mn–Mn  5.45–5.45     1             0.332           0.559
Mn–Mn  6.54–6.54     3             -0.167          0.208
Mn–Mn  6.57–6.57     1             not determined
Mn–Mn  6.67–6.67     1             not determined
Mn–Mn  6.70–6.70     1             not determined
Mn–Mn  6.73–6.75     2             not determined
Mn–Mn  6.79–6.80     2             not determined
Mn–Mn  6.84–6.84     1             not determined

Our DFT code, HSE06, polymorph S15, the lowest order, run in supercell 101/011/002
Crystal: 36 atoms, lattice volume = 692.279 Å³
Magnetization: 0.0000 μB (236.0000 up, 236.0000 down)
Absolute magnetization: 38.9928 μB (∫|ρ↑−ρ↓|, with the PAW one-centre terms)
E sigma→0 (E₀):  -133275.272008 eV

Our DFT code, HSE06, polymorph S15, a rival (uduududd in 101/011/002), run in supercell 101/011/002
Crystal: 36 atoms, lattice volume = 692.279 Å³
Magnetization: 0.0000 μB (236.0000 up, 236.0000 down)
Absolute magnetization: 38.8823 μB (∫|ρ↑−ρ↓|, with the PAW one-centre terms)
E sigma→0 (E₀):  -133275.267028 eV

That rival above the lowest order, polymorph S15. It is the closest among the orders that fit one supercell with the lowest, kept their moments before the hybrid and differ from it in the fitted pairs' alignments. The hybrid's difference is rounded to a hundredth of a meV
functional  meV a primitive cell
r²SCAN+U    1.267
HSE06       2.490

Classical Monte Carlo on the fitted couplings, without anisotropy, polymorph S15. Those that aren't determined keep the damped fit's own values. The order parameter m is the root of the spins' share in their strongest wavevector, and the other columns are the largest cell's. χ is from the net moment's mean square with nothing subtracted, so in a cell with a net moment it grows with the cell
T (K)  m, 256 spins  m, 1152 spins  m, 4320 spins  C (k_B a spin)  χ (μB/T a spin)  net moment / saturation  wavevector
2.85   0.649         0.642          0.638          0.85            0.0976           0.004                    0 0 0.5
3.78   0.629         0.614          0.611          1.05            0.108            0.004                    0 0 0.5
5      0.597         0.583          0.582          1.12            0.0923           0.005                    0 0 0.5
6.2    0.566         0.549          0.547          1.33            0.0927           0.005                    0 0 0.5
8.23   0.478         0.457          0.463          1.50            0.091            0.006                    0 0 0.5
10.2   0.388         0.288          0.206          1.51            0.102            0.007                    0 0 0.5
13.5   0.328         0.198          0.117          1.27            0.0885           0.008                    0.056 0 0.5
17.9   0.275         0.153          0.087          0.75            0.0774           0.008                    0.056 0 0.667
22.1   0.258         0.137          0.077          0.50            0.0668           0.008                    0.056 0 0.667

Peaks in that Monte Carlo, polymorph S15
spins  peak of m's variance (K)  maximum of smoothed C (K)  its height (k_B a spin)
256    8.9                       8.23                       1.52
1152   9.0                       8.83                       1.50
4320   9.46                      9.48                       1.78
peak of m's variance for 8 sets of couplings drawn from the fit's errors, each cooled through half as many temperatures, 256 spins (K): 12.62, 12.51, 7.91, 15.69, 7.99, 7.96, 8.19, 7.72
their standard deviation (K): 3.08
m at the lowest temperature (1.22 K), from the smallest cell to the largest: 0.683, 0.678, 0.676
the largest cell's strongest wavevector at the 31 temperatures below the peak: 0 0 0.5 at 28; 0.5 0.5 0.5 at 3
its highest m there: 0.676, too low to establish an order with one wavevector

The lowest order after its own relaxation in r²SCAN+U+D4, polymorph S15. A supercell has its own k-mesh, so this energy doesn't compare with the primitive cell's
state         atoms  volume (Å³ an atom)  space group  E (eV)         gap (eV)  moments (μB)
lowest order  36     19.189               P1           -133476.23713  0.592     Mn +4.15,+4.21,+4.54,-4.54,-4.15,+4.20,-4.54,-4.54



Our DFT code, the lowest of the runs with spin–orbit coupling, polymorph S15. Fully relativistic potentials give this energy a zero of its own
Magnetization: |M| = 0.0048 μB,  M = (+0.0036, +0.0029, +0.0013) μB
E sigma→0 (E₀):  -133407.174953 eV
--- Hubbard shell moments (per corrected site; Tr N in electrons; μ in μ_B) ---
  shell 0 (Mn): Tr N=5.2084  μ_S=(-0.4743, +0.2101, +4.7049)  μ_L=(-0.0004, +0.0008, +0.0050)  μ=(-0.4747, +0.2109, +4.7099)
  shell 1 (Mn): Tr N=5.1839  μ_S=(-0.4763, +0.2111, +4.7252)  μ_L=(-0.0004, -0.0001, +0.0016)  μ=(-0.4767, +0.2110, +4.7268)
  shell 2 (Mn): Tr N=5.2191  μ_S=(-0.4747, +0.2104, +4.7091)  μ_L=(-0.0004, +0.0012, +0.0055)  μ=(-0.4751, +0.2116, +4.7146)
  shell 3 (Mn): Tr N=5.2179  μ_S=(+0.4741, -0.2101, -4.7029)  μ_L=(+0.0003, -0.0004, -0.0075)  μ=(+0.4744, -0.2105, -4.7105)
  shell 4 (Mn): Tr N=5.2095  μ_S=(+0.4741, -0.2100, -4.7034)  μ_L=(+0.0004, -0.0008, -0.0049)  μ=(+0.4745, -0.2108, -4.7083)
  (the other shells' lines are left out)

### Limits

An order is the lowest only among the collinear ones that were tried, and on the one state of the open shells that they started from. Any temperature is for classical spins with fitted couplings. For an open f shell that isn't half filled, those leave out the shell's large anisotropy, and the temperature is no prediction.

## Thermal expansion and heat capacity of polymorph S15

The phonons here are calculated in the learned interatomic potential that was used for the structure search.

A harmonic crystal doesn't expand. A real one does because its frequencies change with strain, so that straining it can lower the phonons' free energy at the cost of some elastic energy. Two routes are taken. The first expands to first order about the static structure, which gives every direction. The second finds the least of the free energy over several volumes, which also gives the bulk modulus against temperature, but it keeps the static shape of the cell at each volume. Neither includes the change of frequency that the phonons' own amplitudes bring.

### Polymorph S15

The structure (P1, 18 atoms) was taken from DFT and relaxed again in the learned potential, since phonons need a structure at rest in the forces that are used. Its volume went from 18.535 to 18.565 Å³ per atom, a change of 0.2%, and the furthest that an atom moved within the cell was 0.219 Å. The conventional cell is then a = 3.738, b = 7.405 and c = 12.356 Å, with α = 77.7°, β = 90.0° and γ = 90.1°.

The force constants come from moving each of the 18 atoms of the primitive cell by ±0.02 Å along three axes, in a supercell of 2214 atoms whose shortest repeat is 36.8 Å. On a mesh of 18×10×6 wave vectors, which avoids Γ, the frequencies reach 24.22 THz and average 6.59 THz. The lowest is 0.23 THz, so none is imaginary.

The mesh's modes are spread as follows, per atom of the crystal. Each mode is divided among the elements by their shares of its kinetic energy.

| Frequency (THz) | All | O | Ti | Mn | Se |
| --- | --- | --- | --- | --- | --- |
| 0.00 to 0.81 | 0.0112 | 0.0006 | 0.0008 | 0.0024 | 0.0074 |
| 0.81 to 1.62 | 0.1426 | 0.0044 | 0.0055 | 0.0345 | 0.0982 |
| 1.62 to 2.42 | 0.3175 | 0.0083 | 0.0107 | 0.0901 | 0.2083 |
| 2.42 to 3.23 | 0.3395 | 0.0145 | 0.0209 | 0.0847 | 0.2194 |
| 3.23 to 4.04 | 0.3017 | 0.0150 | 0.0190 | 0.0755 | 0.1923 |
| 4.04 to 4.85 | 0.2972 | 0.0151 | 0.0157 | 0.0874 | 0.1791 |
| 4.85 to 5.65 | 0.3111 | 0.0232 | 0.0122 | 0.1154 | 0.1602 |
| 5.65 to 6.46 | 0.2856 | 0.0246 | 0.0184 | 0.1121 | 0.1305 |
| 6.46 to 7.27 | 0.2000 | 0.0385 | 0.0262 | 0.0313 | 0.1040 |
| 7.27 to 8.08 | 0.1248 | 0.0642 | 0.0253 | 0.0138 | 0.0214 |
| 8.08 to 8.88 | 0.0761 | 0.0288 | 0.0335 | 0.0066 | 0.0072 |
| 8.88 to 9.69 | 0.0370 | 0.0235 | 0.0118 | 0.0012 | 0.0006 |
| 9.69 to 10.50 | 0.0284 | 0.0117 | 0.0132 | 0.0018 | 0.0017 |
| 10.50 to 11.31 | 0.0679 | 0.0452 | 0.0195 | 0.0020 | 0.0012 |
| 11.31 to 12.11 | 0.0778 | 0.0469 | 0.0273 | 0.0028 | 0.0008 |
| 12.11 to 12.92 | 0.0481 | 0.0343 | 0.0106 | 0.0030 | 0.0003 |
| 12.92 to 13.73 | 0.0259 | 0.0214 | 0.0036 | 0.0009 | 0.0001 |
| 13.73 to 14.54 | 0.0701 | 0.0497 | 0.0197 | 0.0005 | 0.0002 |
| 14.54 to 15.34 | 0.0151 | 0.0130 | 0.0019 | 0.0001 | 0.0001 |
| 15.34 to 16.15 | 0.0123 | 0.0103 | 0.0019 | 0.0001 | 0.0000 |
| 16.15 to 16.96 | 0.0044 | 0.0035 | 0.0009 | 0.0000 | 0.0000 |
| 16.96 to 17.77 | 0.0042 | 0.0033 | 0.0008 | 0.0000 | 0.0000 |
| 17.77 to 18.57 | 0.0062 | 0.0049 | 0.0012 | 0.0000 | 0.0000 |
| 18.57 to 19.38 | 0.0136 | 0.0120 | 0.0015 | 0.0000 | 0.0000 |
| 19.38 to 20.19 | 0.0296 | 0.0265 | 0.0029 | 0.0001 | 0.0001 |
| 20.19 to 21.00 | 0.0123 | 0.0111 | 0.0012 | 0.0000 | 0.0000 |
| 21.00 to 21.80 | 0.0284 | 0.0236 | 0.0046 | 0.0001 | 0.0000 |
| 22.61 to 23.42 | 0.0556 | 0.0463 | 0.0091 | 0.0001 | 0.0001 |
| 23.42 to 24.23 | 0.0556 | 0.0421 | 0.0134 | 0.0001 | 0.0000 |

#### Heat capacity and entropy

With x = hν/kT, a mode adds k·x²eˣ/(eˣ − 1)² to the heat capacity, k[x/(eˣ − 1) − ln(1 − e⁻ˣ)] to the entropy, and hν/2 + kT ln(1 − e⁻ˣ) to the free energy. These are averaged over the mesh, and given per atom. The mean square frequency is 71.36 THz², which corresponds to a Debye temperature of (h/k)·√(5⟨ν²⟩/3) = 523 K.

| T (K) | Free energy (meV) | Energy (meV) | Entropy (k) | Cv (k) | Cv (J/(g K)) |
| --- | --- | --- | --- | --- | --- |
| 0 | 40.91 | 40.91 | 0.0000 | 0.0000 | 0.0000 |
| 30 | 40.79 | 41.22 | 0.1642 | 0.3838 | 0.0568 |
| 40 | 40.59 | 41.65 | 0.3075 | 0.6242 | 0.0924 |
| 50 | 40.26 | 42.29 | 0.4722 | 0.8587 | 0.1271 |
| 75 | 38.76 | 44.70 | 0.9190 | 1.3539 | 0.2004 |
| 100 | 36.30 | 48.02 | 1.3601 | 1.7096 | 0.2530 |
| 125 | 32.93 | 52.00 | 1.7704 | 1.9628 | 0.2905 |
| 150 | 28.70 | 56.43 | 2.1454 | 2.1481 | 0.3179 |
| 200 | 18.00 | 66.27 | 2.8006 | 2.3975 | 0.3548 |
| 250 | 4.71 | 76.96 | 3.3536 | 2.5543 | 0.3780 |
| 300 | −10.78 | 88.21 | 3.8292 | 2.6594 | 0.3936 |
| 350 | −28.20 | 99.83 | 4.2450 | 2.7327 | 0.4044 |
| 400 | −47.30 | 111.73 | 4.6135 | 2.7856 | 0.4123 |
| 450 | −67.90 | 123.82 | 4.9440 | 2.8247 | 0.4180 |
| 500 | −89.86 | 136.06 | 5.2432 | 2.8544 | 0.4224 |
| 600 | −137.36 | 160.84 | 5.7676 | 2.8953 | 0.4285 |
| 700 | −189.04 | 185.91 | 6.2160 | 2.9214 | 0.4324 |
| 800 | −244.33 | 211.17 | 6.6073 | 2.9389 | 0.4349 |
| 900 | −302.79 | 236.55 | 6.9542 | 2.9512 | 0.4368 |
| 1000 | −364.08 | 262.02 | 7.2656 | 2.9602 | 0.4381 |

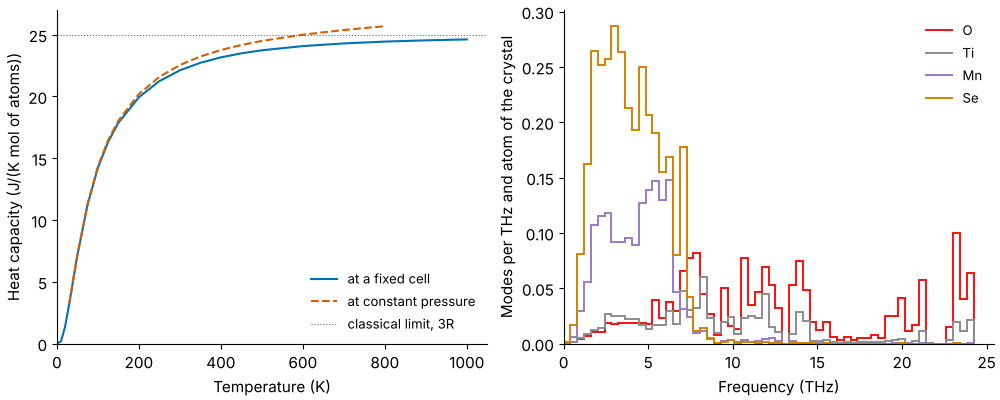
The lattice's heat capacity in S15 (left), and the density of the phonons from which it comes, divided among the elements by their shares of each mode's kinetic energy (right). The curve at constant pressure ends before the strain from warming passes 1.7% in the mean or 3% in one direction.

#### Stiffness

The cell was strained by ±0.6% in each of the six Voigt directions, with shears as engineering strains, and its atoms were relaxed each time. x, y and z are the Cartesian axes in which the conventional cell's unit vectors are a = (1.000, −0.001, 0.000), b = (0.000, 1.000, 0.000), c = (0.000, 0.212, 0.977). Stresses are in GPa, and positive in tension.

| Strain | xx | yy | zz | yz | xz | xy | Energy (meV/atom) | Largest shift (Å) |
| --- | --- | --- | --- | --- | --- | --- | --- | --- |
| +xx | 0.804 | 0.324 | 0.168 | 0.046 | 0.006 | 0.005 | 0.280 | 0.039 |
| −xx | −0.797 | −0.344 | −0.165 | −0.053 | −0.004 | −0.008 | 0.277 | 0.057 |
| +yy | 0.336 | 0.603 | 0.237 | −0.004 | −0.004 | 0.002 | 0.212 | 0.024 |
| −yy | −0.335 | −0.631 | −0.240 | 0.005 | 0.007 | 0.000 | 0.218 | 0.017 |
| +zz | 0.173 | 0.237 | 0.402 | −0.013 | 0.005 | 0.005 | 0.135 | 0.025 |
| −zz | −0.168 | −0.240 | −0.380 | 0.013 | −0.006 | −0.007 | 0.132 | 0.035 |
| +yz | 0.049 | −0.006 | −0.017 | 0.124 | 0.002 | 0.006 | 0.043 | 0.011 |
| −yz | −0.049 | 0.004 | 0.013 | −0.123 | −0.002 | −0.006 | 0.043 | 0.011 |
| +xz | 0.003 | −0.008 | 0.003 | 0.002 | 0.191 | 0.051 | 0.066 | 0.006 |
| −xz | −0.009 | 0.006 | −0.010 | −0.003 | −0.190 | −0.050 | 0.066 | 0.007 |
| +xy | 0.004 | −0.002 | 0.004 | 0.006 | 0.051 | 0.221 | 0.077 | 0.017 |
| −xy | −0.011 | −0.003 | −0.012 | −0.006 | −0.050 | −0.221 | 0.077 | 0.017 |

Each column of the stiffness is the difference between two such stresses over 0.012. So C₁₁ = (0.804 − (−0.797))/0.012 = 133.4 GPa. Making the matrix symmetric and giving it the relaxed structure's symmetry changes no entry by more than 0.4 GPa.

| C (GPa) | xx | yy | zz | yz | xz | xy |
| --- | --- | --- | --- | --- | --- | --- |
| xx | 133.4 | 55.8 | 28.1 | 8.2 | 0.9 | 1.2 |
| yy | 55.8 | 102.9 | 39.7 | −0.8 | −1.1 | 0.1 |
| zz | 28.1 | 39.7 | 65.2 | −2.4 | 1.0 | 1.1 |
| yz | 8.2 | −0.8 | −2.4 | 20.6 | 0.4 | 1.0 |
| xz | 0.9 | −1.1 | 1.0 | 0.4 | 31.7 | 8.4 |
| xy | 1.2 | 0.1 | 1.1 | 1.0 | 8.4 | 36.8 |

Its least eigenvalue is 19.4 GPa, so it resists every strain. Its inverse is the compliance S, and one over the sum of S's upper left nine entries is the static bulk modulus under even pressure, 53.5 GPa.

#### Grüneisen parameters

The force constants were calculated again in each of the twelve strained cells. A mode with eigenvector e and angular frequency ω then has γᵢ = −⟨e|∂D/∂εᵢ|e⟩/(2ω²) = −∂ln ω/∂εᵢ, where D is the dynamical matrix, and its volume parameter is the mean of γ along x, y and z. The optical modes at Γ are these. Modes within 0.005 THz share their mean. No separate long-range electric term is added to the phonons, so the splitting of longitudinal from transverse optical modes is missing at Γ and rough near it.

| Mode | THz | Mostly | γ xx | γ yy | γ zz | γ volume |
| --- | --- | --- | --- | --- | --- | --- |
| 4 | 1.07 | Se 74% | −22.01 | −0.27 | −13.44 | −11.91 |
| 5 | 1.37 | Se 69% | 12.63 | 6.22 | −6.93 | 3.97 |
| 6 | 1.54 | Se 61% | 0.60 | 3.31 | −1.37 | 0.84 |
| 7 | 1.66 | Se 60% | −1.98 | 2.84 | −7.01 | −2.05 |
| 8 | 1.84 | Se 72% | −1.80 | 1.83 | 1.04 | 0.36 |
| 9 | 1.85 | Se 53% | −2.27 | 1.49 | −0.74 | −0.51 |
| 10 | 2.03 | Se 72% | −2.63 | 3.45 | −1.27 | −0.15 |
| 11 | 2.18 | Se 83% | 2.46 | 1.68 | 1.50 | 1.88 |
| 12 | 2.56 | Mn 48% | 1.17 | 0.91 | 0.96 | 1.01 |
| 13 | 2.76 | Se 76% | −1.83 | 3.16 | −0.35 | 0.33 |
| 14 | 2.89 | Se 51% | 0.21 | 1.27 | 1.11 | 0.86 |
| 15 | 3.00 | Se 72% | −0.38 | 1.84 | 1.10 | 0.85 |
| 16 | 3.10 | Se 81% | 3.24 | 1.85 | 1.73 | 2.27 |
| 17 | 3.23 | Se 73% | 0.34 | 1.14 | 0.66 | 0.72 |
| 18 | 3.33 | Se 73% | −0.64 | 1.11 | 0.45 | 0.31 |
| 19 | 3.46 | Se 67% | 1.18 | 1.57 | 1.02 | 1.26 |
| 20 | 3.67 | Mn 79% | 3.17 | 3.92 | 0.70 | 2.60 |
| 21 | 3.69 | Se 47% | −0.53 | 1.45 | 0.51 | 0.48 |
| 22 | 4.08 | Mn 38% | 1.28 | 0.65 | 0.71 | 0.88 |
| 23 | 4.22 | Se 80% | 3.68 | −0.34 | 0.51 | 1.28 |
| 24 | 4.36 | Se 80% | −2.06 | 0.35 | −2.05 | −1.25 |
| 25 | 4.56 | Se 73% | 1.41 | 1.20 | 0.36 | 0.99 |
| 26 | 4.71 | Se 78% | 3.10 | 1.46 | 0.73 | 1.76 |
| 27 | 4.82 | Se 57% | 2.70 | 2.68 | 1.06 | 2.15 |
| 28 | 4.96 | Se 62% | 1.07 | 1.21 | 0.19 | 0.83 |
| 29 | 5.24 | Se 49% | 2.58 | 2.65 | 1.69 | 2.30 |
| 30 | 5.27 | Se 54% | 0.58 | 1.49 | 0.77 | 0.95 |
| 31 | 5.40 | Se 55% | 1.89 | 0.90 | 1.51 | 1.43 |
| 32 | 5.56 | Mn 48% | 1.99 | 0.92 | 1.39 | 1.43 |
| 33 | 5.74 | Mn 52% | 2.18 | 1.41 | 2.05 | 1.88 |
| 34 | 6.02 | Mn 56% | 0.64 | 1.40 | 0.99 | 1.01 |
| 35 | 6.10 | O 38% | −0.27 | 1.55 | 1.48 | 0.92 |
| 36 | 6.12 | Ti 58% | 1.12 | 1.02 | 0.24 | 0.80 |
| 37 | 6.28 | Mn 52% | 0.87 | 1.30 | 0.87 | 1.01 |
| 38 | 6.49 | Mn 46% | 1.85 | 1.52 | 1.15 | 1.50 |
| 39 | 6.96 | Se 95% | 2.11 | 0.27 | 0.06 | 0.81 |
| 40 | 7.10 | Se 48% | −0.23 | 0.57 | 0.47 | 0.27 |
| 41 | 7.39 | Se 83% | −0.70 | 0.21 | −0.19 | −0.23 |
| 42 | 7.67 | O 64% | 0.18 | 0.36 | −0.62 | −0.03 |
| 43 | 7.82 | O 77% | 0.39 | −0.31 | 0.17 | 0.08 |
| 44 | 8.81 | O 58% | 1.32 | 0.44 | 0.30 | 0.69 |
| 45 | 10.01 | Ti 65% | −0.28 | 0.99 | 0.57 | 0.43 |
| 46 | 10.79 | O 64% | −0.56 | 0.11 | −0.40 | −0.28 |
| 47 | 11.90 | O 71% | −0.04 | 0.73 | 0.97 | 0.55 |
| 48 | 12.48 | O 86% | 2.09 | 2.71 | 0.60 | 1.80 |
| 49 | 13.82 | O 87% | −0.56 | 0.59 | −0.17 | −0.05 |
| 50 | 14.35 | O 80% | 5.28 | 1.28 | 0.35 | 2.30 |
| 51 | 15.49 | O 83% | −0.40 | −0.09 | −0.58 | −0.36 |
| 52 | 19.31 | O 96% | 2.63 | 0.56 | −0.27 | 0.97 |
| 53 | 22.90 | O 77% | 0.78 | 0.09 | 0.38 | 0.42 |
| 54 | 24.21 | O 74% | 0.50 | 0.39 | 0.12 | 0.34 |

Over the whole mesh, with the branches numbered by frequency at each wave vector:

| Branch | Range (THz) | Mean γ | Its standard deviation | Heat capacity at 300 K (k) | Mostly |
| --- | --- | --- | --- | --- | --- |
| 1 | 0.23 to 1.49 | −2.44 | 5.12 | 0.997 | Se 65% |
| 2 | 0.27 to 1.77 | 0.42 | 2.38 | 0.996 | Se 74% |
| 3 | 0.54 to 1.99 | −0.24 | 1.76 | 0.995 | Se 65% |
| 4 | 1.02 to 2.14 | −0.08 | 1.59 | 0.993 | Se 68% |
| 5 | 1.17 to 2.29 | 0.39 | 0.94 | 0.992 | Se 65% |
| 6 | 1.49 to 2.44 | 0.31 | 0.82 | 0.991 | Se 64% |
| 7 | 1.66 to 2.64 | 0.39 | 0.74 | 0.990 | Se 65% |
| 8 | 1.79 to 2.74 | 0.31 | 0.68 | 0.989 | Se 64% |
| 9 | 1.87 to 2.80 | 0.56 | 0.50 | 0.988 | Se 67% |
| 10 | 2.04 to 2.86 | 0.67 | 0.57 | 0.986 | Se 70% |
| 11 | 2.17 to 2.99 | 0.71 | 0.64 | 0.985 | Se 66% |
| 12 | 2.45 to 3.06 | 0.82 | 0.42 | 0.983 | Se 61% |
| 13 | 2.55 to 3.16 | 0.89 | 0.46 | 0.982 | Se 64% |
| 14 | 2.67 to 3.36 | 0.76 | 0.36 | 0.980 | Se 66% |
| 15 | 2.81 to 3.53 | 0.95 | 0.40 | 0.978 | Se 63% |
| 16 | 2.93 to 3.59 | 1.01 | 0.48 | 0.977 | Se 65% |
| 17 | 3.11 to 3.70 | 1.04 | 0.49 | 0.975 | Se 70% |
| 18 | 3.21 to 3.88 | 1.08 | 0.70 | 0.972 | Se 63% |
| 19 | 3.42 to 4.07 | 0.95 | 0.31 | 0.970 | Se 63% |
| 20 | 3.68 to 4.16 | 1.27 | 0.72 | 0.967 | Se 59% |
| 21 | 3.74 to 4.34 | 1.14 | 0.68 | 0.965 | Se 57% |
| 22 | 3.99 to 4.57 | 0.73 | 0.67 | 0.961 | Se 61% |
| 23 | 4.14 to 4.70 | 0.95 | 0.49 | 0.958 | Se 57% |
| 24 | 4.23 to 4.82 | 0.93 | 0.70 | 0.956 | Se 59% |
| 25 | 4.44 to 4.96 | 1.31 | 0.46 | 0.953 | Se 60% |
| 26 | 4.63 to 5.12 | 1.42 | 0.51 | 0.951 | Se 58% |
| 27 | 4.77 to 5.33 | 1.40 | 0.39 | 0.948 | Se 55% |
| 28 | 4.90 to 5.43 | 1.36 | 0.25 | 0.945 | Se 55% |
| 29 | 5.06 to 5.58 | 1.22 | 0.31 | 0.942 | Se 50% |
| 30 | 5.20 to 5.68 | 1.36 | 0.35 | 0.939 | Se 48% |
| 31 | 5.29 to 5.75 | 1.55 | 0.24 | 0.937 | Se 63% |
| 32 | 5.52 to 5.94 | 1.69 | 0.22 | 0.933 | Se 47% |
| 33 | 5.67 to 6.05 | 1.62 | 0.23 | 0.929 | Mn 45% |
| 34 | 5.83 to 6.24 | 1.13 | 0.25 | 0.924 | Se 48% |
| 35 | 6.08 to 6.31 | 1.01 | 0.17 | 0.921 | Mn 41% |
| 36 | 6.20 to 6.44 | 0.96 | 0.18 | 0.919 | Se 41% |
| 37 | 6.28 to 6.80 | 1.01 | 0.19 | 0.913 | Se 46% |
| 38 | 6.50 to 7.00 | 0.43 | 0.51 | 0.906 | Se 43% |
| 39 | 6.89 to 7.11 | −0.38 | 1.02 | 0.902 | Se 69% |
| 40 | 7.04 to 7.67 | 0.26 | 0.66 | 0.895 | Se 32% |
| 41 | 7.24 to 7.90 | 0.20 | 0.46 | 0.888 | O 42% |
| 42 | 7.49 to 8.30 | 0.33 | 0.23 | 0.877 | O 54% |
| 43 | 7.71 to 8.55 | 0.32 | 0.19 | 0.866 | Ti 44% |
| 44 | 8.40 to 9.62 | 0.27 | 0.35 | 0.839 | O 58% |
| 45 | 9.98 to 10.81 | 0.81 | 0.20 | 0.798 | O 60% |
| 46 | 10.73 to 11.35 | 0.62 | 0.57 | 0.775 | O 62% |
| 47 | 11.58 to 12.08 | 0.79 | 0.31 | 0.747 | O 57% |
| 48 | 11.90 to 12.89 | 1.10 | 0.38 | 0.727 | O 70% |
| 49 | 13.34 to 14.03 | 0.14 | 0.37 | 0.679 | O 76% |
| 50 | 14.06 to 15.20 | 0.28 | 0.76 | 0.652 | O 76% |
| 51 | 15.46 to 20.08 | 0.78 | 0.49 | 0.517 | O 84% |
| 52 | 19.35 to 21.40 | 0.80 | 0.07 | 0.431 | O 88% |
| 53 | 22.91 to 23.33 | 0.45 | 0.05 | 0.355 | O 83% |
| 54 | 23.57 to 24.22 | 0.33 | 0.01 | 0.334 | O 76% |

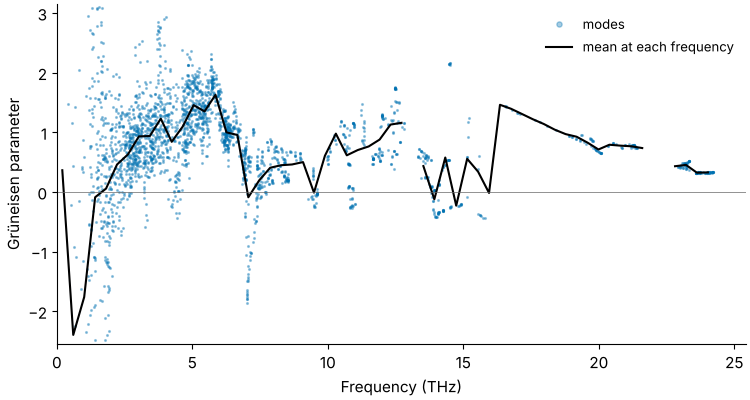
The volume Grüneisen parameters of 2,500 modes of S15 picked at random from the mesh, of which 24 lie outside the plot. A positive one softens as the crystal swells. Modes with a negative one hold 13.2% of the heat capacity at 300 K.

#### Expansion to first order

Warming at a fixed cell builds up a thermal pressure, positive in compression, whose slope with temperature is Σ c·γᵢ/V over the modes, where c is a mode's heat capacity. Letting the cell yield turns that into α = S·Σ c·γ/V. At 300 K, Cv = 2.6594 k per atom and V = 18.565 Å³ per atom, so Cv/V = 1.9777 MPa/K.

| Direction | γ, weighted by heat capacity | Thermal pressure's slope (MPa/K) | α (10⁻⁶/K) |
| --- | --- | --- | --- |
| xx | 0.770 | 1.523 | 3.67 |
| yy | 1.434 | 2.836 | 35.20 |
| zz | −0.064 | −0.127 | −25.52 |
| yz | −0.221 | −0.437 | −23.52 |
| xz | −0.182 | −0.361 | −6.25 |
| xy | −0.258 | −0.511 | −11.23 |

The first three add up to a volume coefficient of 13.3×10⁻⁶/K, and the shears are engineering strains. The tensor's principal values are −28.3, 3.5, 38.1×10⁻⁶/K. Zero-point motion alone swells the static cell by 0.32% in volume. The heat capacity at constant pressure adds T·V·α·C·α, which is 0.0512 k per atom at 300 K.

| T (K) | γ = αBV/Cv | α along a (10⁻⁶/K) | along b | along c | α volume | Volume over the static one (%) | Cp (J/(K mol of atoms)) |
| --- | --- | --- | --- | --- | --- | --- | --- |
| 30 | −0.982 | −1.93 | 15.88 | −19.41 | −5.24 | 0.315 | 3.201 |
| 40 | −0.495 | −1.81 | 19.86 | −22.83 | −4.30 | 0.311 | 5.210 |
| 50 | −0.214 | −1.35 | 22.63 | −24.57 | −2.55 | 0.307 | 7.170 |
| 75 | 0.111 | −0.05 | 26.94 | −26.02 | 2.09 | 0.307 | 11.319 |
| 100 | 0.234 | 0.90 | 29.47 | −26.33 | 5.55 | 0.317 | 14.312 |
| 125 | 0.289 | 1.55 | 31.13 | −26.48 | 7.88 | 0.334 | 16.455 |
| 150 | 0.318 | 2.04 | 32.30 | −26.65 | 9.49 | 0.355 | 18.036 |
| 200 | 0.345 | 2.76 | 33.79 | −27.03 | 11.49 | 0.408 | 20.191 |
| 250 | 0.356 | 3.29 | 34.66 | −27.38 | 12.63 | 0.469 | 21.579 |
| 300 | 0.361 | 3.68 | 35.20 | −27.67 | 13.34 | 0.534 | 22.537 |
| 350 | 0.364 | 3.97 | 35.56 | −27.89 | 13.82 | 0.602 | 23.231 |
| 400 | 0.366 | 4.19 | 35.81 | −28.06 | 14.15 | 0.672 | 23.754 |
| 450 | 0.367 | 4.36 | 35.98 | −28.19 | 14.39 | 0.743 | 24.162 |
| 500 | 0.367 | 4.49 | 36.11 | −28.29 | 14.57 | 0.816 | 24.491 |
| 600 | 0.368 | 4.67 | 36.29 | −28.43 | 14.81 | 0.963 | 24.995 |
| 700 | 0.369 | 4.79 | 36.40 | −28.52 | 14.97 | 1.112 | 25.375 |
| 800 | 0.369 | 4.87 | 36.47 | −28.58 | 15.07 | 1.262 | 25.683 |

Under 30 K the mesh is too coarse for the few modes that count. By 900 K the strain from warming has passed 1.7% in the mean or 3% in one direction, and a theory of first order gives no value.

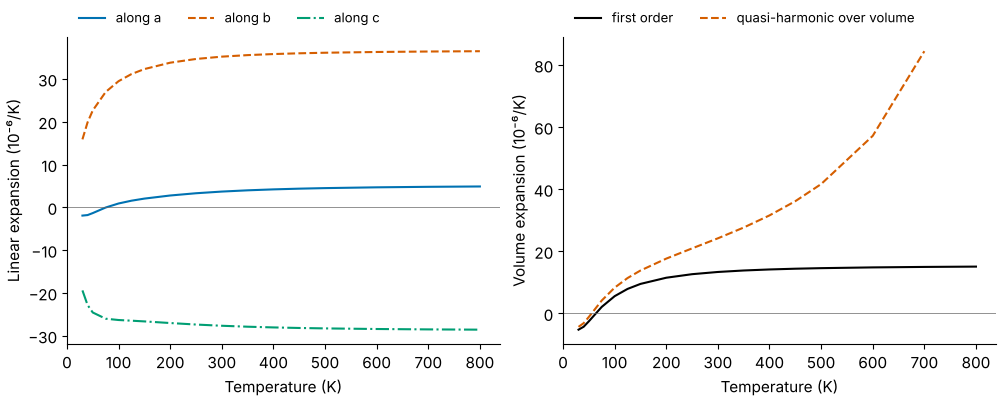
The coefficients of thermal expansion of S15, along the conventional cell's axes to first order (left) and of its volume (right). The first-order curves end before the strain from warming passes 1.7% in the mean or 3% in one direction. The quasi-harmonic curve ends where its least free energy leaves the volumes in the fit, or at 1,000 K.

#### The quasi-harmonic approximation over volume

At each of these volumes the cell's shape and the atoms were relaxed in the static potential, and the phonons were calculated again. Energies are in meV per atom, the static one being measured from the static minimum.

| Change (%) | Volume (Å³/atom) | Static energy | Static pressure (GPa) | Lowest mode (THz) | Mean (THz) | Phonons' free energy at 0 K | 300 K | 600 K | 900 K | In the fit |
| --- | --- | --- | --- | --- | --- | --- | --- | --- | --- | --- |
| −3.5 | 17.916 | 3.95 | 2.100 | 0.24 | 6.745 | 41.84 | −8.26 | −132.57 | −295.68 | no |
| −2.0 | 18.194 | 1.23 | 1.060 | 0.23 | 6.663 | 41.33 | −9.88 | −135.67 | −300.29 | no |
| −1.0 | 18.380 | 0.31 | 0.530 | 0.23 | 6.627 | 41.11 | −10.43 | −136.72 | −301.85 | yes |
| 0.0 | 18.565 | 0.00 | 0.000 | 0.23 | 6.595 | 40.91 | −10.78 | −137.36 | −302.79 | yes |
| 1.0 | 18.751 | 0.31 | −0.540 | 0.24 | 6.565 | 40.72 | −10.99 | −137.71 | −303.29 | yes |
| 2.0 | 18.937 | 1.24 | −1.057 | 0.22 | 6.520 | 40.45 | −11.73 | −139.11 | −305.36 | yes |
| 3.5 | 19.215 | 3.72 | −1.790 | 0.22 | 6.456 | 40.05 | −12.74 | −141.02 | −308.20 | yes |
| 5.0 | 19.494 | 7.43 | −2.470 | 0.23 | 6.391 | 39.65 | −13.83 | −143.07 | −311.25 | no |
| 7.0 | 19.865 | 14.13 | −3.294 | 0.22 | 6.302 | 39.10 | −15.40 | −146.08 | −315.71 | no |
| 9.5 | 20.329 | 25.00 | −4.179 | 0.23 | 6.183 | 38.35 | −18.16 | −151.42 | −323.68 | no |

Modes that are imaginary or under 0.1 THz are left out of the sums, and take their entropy with them. So the fit uses the longest run of volumes round the static one in which a real lowest mode keeps a third of its frequency, the share that is left out changes by under 0.05%, the cell relaxed, and the results lie on smooth curves.

The static energy is fitted by a third-order Birch–Murnaghan curve, which gives the calculated pressures within 0.02 GPa, and the phonons' free energy by a parabola, which misses it at 300 K by at most 0.119 meV per atom. Their sum F is least at the equilibrium volume. There B = V·∂²F/∂V², α = (∂s/∂V)/B with s the entropy, and Cp = Cv + T·V·B·α².

| T (K) | Volume (Å³/atom) | B (GPa) | α volume (10⁻⁶/K) | The same to first order | Cp (J/(K mol of atoms)) |
| --- | --- | --- | --- | --- | --- |
| 0 | 18.6270 | 51.3 | 0.0 | 0.0 | 0.000 |
| 50 | 18.6245 | 50.5 | −1.1 | −2.6 | 7.148 |
| 75 | 18.6253 | 49.7 | 4.1 | 2.1 | 11.277 |
| 100 | 18.6282 | 48.8 | 8.3 | 5.5 | 14.238 |
| 125 | 18.6328 | 47.9 | 11.4 | 7.9 | 16.347 |
| 150 | 18.6387 | 46.9 | 13.8 | 9.5 | 17.894 |
| 200 | 18.6535 | 44.8 | 17.6 | 11.5 | 19.981 |
| 250 | 18.6715 | 42.7 | 20.9 | 12.6 | 21.306 |
| 300 | 18.6926 | 40.6 | 24.2 | 13.3 | 22.206 |
| 350 | 18.7168 | 38.4 | 27.6 | 13.8 | 22.851 |
| 400 | 18.7444 | 36.1 | 31.6 | 14.2 | 23.337 |
| 450 | 18.7761 | 33.9 | 36.1 | 14.4 | 23.725 |
| 500 | 18.8124 | 31.6 | 41.6 | 14.6 | 24.056 |
| 600 | 18.9046 | 26.8 | 57.2 | 14.8 | 24.685 |
| 700 | 19.0361 | 21.7 | 84.4 | 15.0 | 25.546 |

By 800 K the least free energy has left the volumes in the fit, and no value is given.

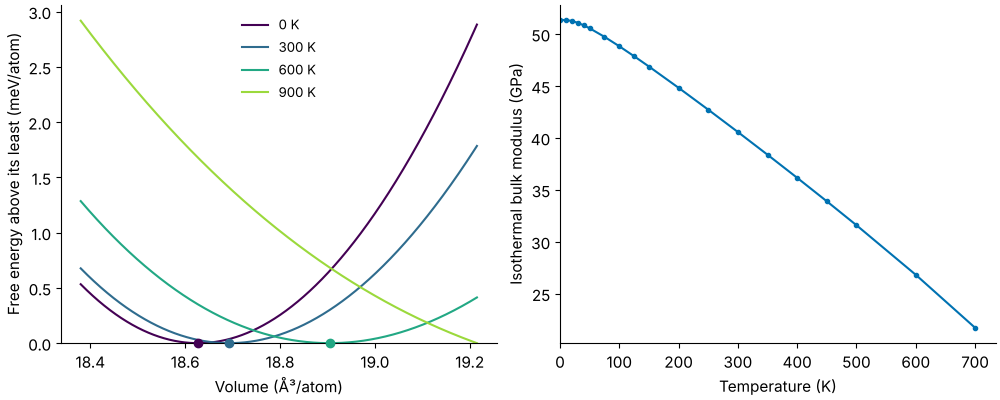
The fitted quasi-harmonic free energy of S15 against volume, each curve measured from its own lowest value, with a dot on each minimum that lies inside the range (left). The bulk modulus is the curvature at the minimum (right).

#### Error bars

The first-order calculation was repeated with a supercell of 972 atoms, a mesh of 14×6×4 and strains of ±1.0%. Its lowest mode is 0.32 THz. At 300 K the two runs give the following.

| Run | α along a (10⁻⁶/K) | along b | along c | α volume | γ = αBV/Cv | Static B (GPa) | Cp (J/(K mol of atoms)) | Entropy (J/(K mol of atoms)) |
| --- | --- | --- | --- | --- | --- | --- | --- | --- |
| Main | 3.68 | 35.20 | −27.67 | 13.34 | 0.36 | 53.54 | 22.54 | 31.84 |
| Repeated | 2.77 | 22.75 | −4.10 | 19.86 | 0.53 | 53.22 | 22.29 | 31.84 |

The fit over volume was repeated without an outer volume.

| Fit | B (GPa) | α volume (10⁻⁶/K) |
| --- | --- | --- |
| All volumes | 40.55 | 24.18 |
| Without the smallest | 39.72 | 20.78 |
| Without the largest | 36.92 | 28.43 |

| Value | Source | Arithmetic | Change |
| --- | --- | --- | --- |
| Volume expansion, first order (10⁻⁶/K) | supercell, mesh and strain | 19.86 − 13.34 | 6.52 |
| Volume expansion, first order (10⁻⁶/K) | the two theories | 24.18 − 13.34 | 10.84 |
| Volume expansion, quasi-harmonic over volume (10⁻⁶/K) | the two theories | 13.34 − 24.18 | −10.84 |
| Volume expansion, quasi-harmonic over volume (10⁻⁶/K) | the fit's range | 28.43 − 24.18 | 4.25 |
| Grüneisen parameter, αBV/Cv | supercell, mesh and strain | 0.53 − 0.36 | 0.17 |
| Grüneisen parameter, αBV/Cv | the two theories | 10.84 × 0.0271, which is BV/Cv in 10⁶ K | 0.29 |
| Cp (J/(K mol of atoms)) | supercell, mesh and strain | 22.29 − 22.54 | −0.25 |
| Cp (J/(K mol of atoms)) | the expansion's bar | 2 × 12.65/69.86 × 0.43, which is Cp − Cv; 69.86 is the sum of the principal expansions without their signs | 0.16 |
| Vibrational entropy (J/(K mol of atoms)) | supercell, mesh and strain | 31.84 − 31.84 | 0.00 |
| Static bulk modulus (GPa) | supercell, mesh and strain | 53.22 − 53.54 | −0.32 |
| Bulk modulus, quasi-harmonic over volume (GPa) | the fit's range | 36.92 − 40.55 | −3.63 |

A value's bar is the root of the sum of the squares of its changes, and at least one in the last place that is printed.

### The polymorph's values

| At 300 K | Value | Error bar | The bar covers |
| --- | --- | --- | --- |
| Volume expansion, first order (10⁻⁶/K) | 13.3 | ±12.6 | supercell, mesh and strain; the two theories |
| Volume expansion, quasi-harmonic over volume (10⁻⁶/K) | 24.2 | ±11.6 | the two theories; the fit's range |
| Grüneisen parameter, αBV/Cv | 0.36 | ±0.34 | supercell, mesh and strain; the two theories |
| Cp (J/(K mol of atoms)) | 22.54 | ±0.30 | supercell, mesh and strain; the expansion's bar |
| Vibrational entropy (J/(K mol of atoms)) | 31.84 | ±0.01 | supercell, mesh and strain |
| Static bulk modulus (GPa) | 53.5 | ±0.3 | supercell, mesh and strain |
| Bulk modulus, quasi-harmonic over volume (GPa) | 40.6 | ±3.6 | the fit's range |
| Cp (J/(g K)) | 0.401 | ±0.005 | supercell, mesh and strain; the expansion's bar |
| Debye temperature of the hot limit, from the mean square frequency (K) | 523 | not calculated | nothing |

The linear expansion of S15 at 300 K, to first order and in 10⁻⁶/K, is:

| Run | Along a | Along b | Along c | Least principal value | Middle | Greatest |
| --- | --- | --- | --- | --- | --- | --- |
| Main | 3.7 | 35.2 | −27.7 | −28.3 | 3.5 | 38.1 |
| Repeated with other settings | 2.8 | 22.8 | −4.1 | −6.7 | 3.8 | 22.8 |

As a test, six supercells were drawn from the harmonic phonons' own distribution of displacements, with zero-point motion. This is the rms force that the harmonic constants miss in them, as a share of the whole, at the first of 100, 300 and 600 K where it passes 40%. The test's supercell is smaller than the phonons', and has harmonic constants of its own. A large share need not shift an element's mean frequency much.

| T (K) | All atoms of S15 | O | Ti | Mn | Se |
| --- | --- | --- | --- | --- | --- |
| 600 | 47% | 34% | 29% | 48% | 64% |

No bar covers anharmonicity beyond the quasi-harmonic level or the functional's error. Even at 100 K the two routes give 5.5 and 8.3 × 10⁻⁶/K for S15, so their difference may be partly numerical. The potential has no spins, so magnetic order, its heat capacity and its coupling to the lattice are left out. In S15 47% of the rms force at 600 K isn't harmonic, so its values at that temperature and above are rough. No separate long-range electric term is added to the phonons, so the splitting of longitudinal from transverse optical modes is missing at Γ and rough near it. Values above room temperature assume that the phase survives. The electrons' heat capacity is left out.

## Inelastic neutron scattering of polymorph S15

The phonons here are calculated in the learned interatomic potential that was used for the structure search.

A neutron that creates a phonon loses that phonon's energy, so the scattering at each momentum transfer Q maps the spectrum. For one mode of angular frequency ω and eigenvector e, the strength is |Σ b·exp(−Q·U·Q/2)·(Q·e)/√m|²·(n + 1)·ħ/(2ω). Σ runs over the primitive cell's N atoms, b is the natural element's coherent scattering length in pymatgen's table, U the atom's mean square displacement, m its mass and n the mode's occupation. The dynamical matrix is taken at Q with the atoms' positions in its phases, so e already holds the phase factor through which the atoms interfere. S(Q, E) is the sum of the strengths in an energy bin, averaged over the directions of Q, and divided by N and by the bin's width. Modes under 0.1 THz are left out.

### Polymorph S15

The phonons are the learned potential's, from a supercell of 2214 atoms. In each of 40 shells of Q, 0.25 1/Å thick, 100 vectors were drawn at random. The table gives S(Q, E) in thousandths of fm² per meV and atom, averaged over ranges of Q in 1/Å. Empty rows are skipped. Below the optical modes the scattering comes from few of the vectors, and is the least sure. Warming fills the low modes, but its thermal factor also weakens every one-phonon line, so the warm spectrum can lie under the cold one at high energies.

| Energy (meV) | 20 K, Q 0 to 2 | 20 K, Q 2 to 4 | 20 K, Q 4 to 6 | 20 K, Q 6 to 8 | 20 K, Q 8 to 10 | 300 K, Q 2 to 10 |
| --- | --- | --- | --- | --- | --- | --- |
| 0.0 to 2.6 | 0.2 | 5.4 | 11.5 | 29.4 | 38.0 | 129.1 |
| 2.6 to 5.2 | 3.5 | 33.6 | 75.8 | 147.0 | 237.9 | 409.0 |
| 5.2 to 7.8 | 6.0 | 49.4 | 119.9 | 227.8 | 366.8 | 441.2 |
| 7.8 to 10.4 | 6.3 | 43.9 | 108.5 | 197.3 | 312.8 | 316.4 |
| 10.4 to 13.0 | 5.6 | 39.7 | 107.1 | 189.8 | 294.6 | 259.0 |
| 13.0 to 15.6 | 4.3 | 28.2 | 73.5 | 134.2 | 212.3 | 156.7 |
| 15.6 to 18.2 | 3.1 | 20.6 | 57.0 | 99.1 | 155.8 | 105.2 |
| 18.2 to 20.8 | 2.6 | 21.8 | 54.3 | 99.4 | 150.9 | 92.1 |
| 20.8 to 23.4 | 2.1 | 17.6 | 47.7 | 85.0 | 125.7 | 73.1 |
| 23.4 to 26.0 | 1.8 | 15.4 | 40.1 | 70.7 | 102.6 | 56.1 |
| 26.0 to 28.7 | 1.4 | 10.5 | 27.0 | 50.7 | 74.4 | 38.4 |
| 28.7 to 31.3 | 1.9 | 11.6 | 32.4 | 58.4 | 87.5 | 43.4 |
| 31.3 to 33.9 | 1.4 | 8.9 | 21.0 | 38.2 | 54.9 | 28.3 |
| 33.9 to 36.5 | 0.7 | 4.5 | 11.9 | 21.8 | 29.0 | 14.9 |
| 36.5 to 39.1 | 0.2 | 1.2 | 3.4 | 5.2 | 8.1 | 3.7 |
| 39.1 to 41.7 | 0.6 | 2.8 | 6.9 | 11.9 | 20.1 | 8.4 |
| 41.7 to 44.3 | 0.3 | 2.5 | 7.0 | 11.6 | 19.2 | 8.6 |
| 44.3 to 46.9 | 0.9 | 4.7 | 12.6 | 20.8 | 31.2 | 14.0 |
| 46.9 to 49.5 | 0.5 | 3.3 | 7.4 | 13.9 | 21.7 | 9.4 |
| 49.5 to 52.1 | 0.6 | 4.5 | 10.6 | 19.6 | 28.9 | 12.9 |
| 52.1 to 54.7 | 0.1 | 0.9 | 1.9 | 3.3 | 5.2 | 2.3 |
| 54.7 to 57.3 | 0.5 | 2.9 | 7.2 | 12.8 | 19.4 | 8.5 |
| 57.3 to 59.9 | 0.6 | 3.5 | 8.8 | 15.3 | 23.3 | 10.1 |
| 59.9 to 62.5 | 0.2 | 1.3 | 3.1 | 6.0 | 8.8 | 3.9 |
| 62.5 to 65.1 | 0.1 | 0.7 | 1.7 | 3.1 | 4.7 | 2.0 |
| 65.1 to 67.7 | 0.0 | 0.4 | 0.7 | 2.1 | 2.5 | 1.1 |
| 67.7 to 70.3 | 0.0 | 0.3 | 0.7 | 0.8 | 1.5 | 0.6 |
| 70.3 to 72.9 | 0.0 | 0.1 | 0.6 | 0.6 | 0.8 | 0.4 |
| 72.9 to 75.5 | 0.0 | 0.3 | 0.4 | 1.6 | 1.5 | 0.7 |
| 75.5 to 78.1 | 0.0 | 0.4 | 0.7 | 2.0 | 2.5 | 1.1 |
| 78.1 to 80.7 | 0.1 | 0.9 | 1.9 | 3.4 | 5.1 | 2.2 |
| 80.7 to 83.4 | 0.3 | 1.1 | 3.9 | 7.4 | 9.5 | 4.3 |
| 83.4 to 86.0 | 0.0 | 0.5 | 1.2 | 1.9 | 2.4 | 1.2 |
| 86.0 to 88.6 | 0.2 | 1.4 | 4.2 | 7.8 | 10.8 | 4.6 |
| 93.8 to 96.4 | 0.4 | 2.0 | 5.5 | 10.5 | 14.9 | 5.9 |
| 96.4 to 99.0 | 0.3 | 1.3 | 4.3 | 7.3 | 10.1 | 4.1 |
| 99.0 to 101.6 | 0.2 | 1.1 | 2.6 | 5.1 | 6.8 | 2.7 |

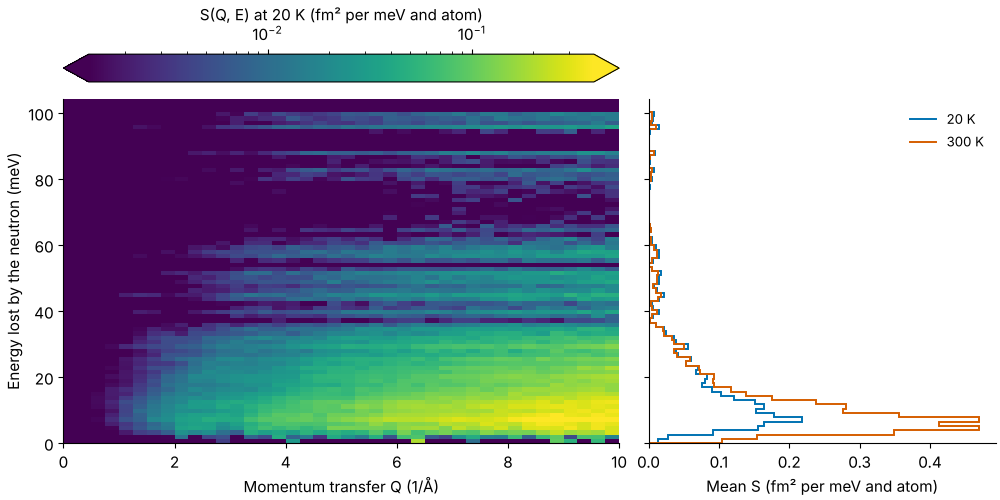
The coherent one-phonon scattering by a powder of S15 at 20 K (left, on a logarithmic scale), and its mean over Q from 2 to 10 1/Å at two temperatures (right). The speckle comes from sampling 100 vectors in each shell of Q.

These are the peaks of the mean spectrum at 20 K. A peak is a bin, 1.30 meV wide, that stands over three combined standard errors above the dip between it and any higher one. The search starts after the first bin that lies wholly above 0.1 THz, and at most the ten highest are listed.

| Energy (meV) | THz | S (fm² per meV and atom) | Standard error of S over ten batches of directions |
| --- | --- | --- | --- |
| 7.2 | 1.73 | 0.2176 | ±0.0036 |
| 20.2 | 4.88 | 0.0835 | ±0.0012 |
| 25.4 | 6.14 | 0.0608 | ±0.0016 |
| 29.3 | 7.09 | 0.0559 | ±0.0008 |
| 39.7 | 9.60 | 0.0149 | ±0.0007 |
| 44.9 | 10.86 | 0.0226 | ±0.0008 |
| 51.4 | 12.44 | 0.0176 | ±0.0004 |
| 56.7 | 13.70 | 0.0153 | ±0.0006 |
| 87.9 | 21.26 | 0.0096 | ±0.0004 |
| 95.7 | 23.15 | 0.0150 | ±0.0004 |

### Limits

As a test, six supercells were drawn from the harmonic phonons' own distribution of displacements, with zero-point motion. This is the rms force that the harmonic constants miss in them, as a share of the whole, at the first of 100, 300 and 600 K where it passes 40%. The test's supercell is smaller than the phonons', and has harmonic constants of its own. A large share need not shift an element's mean frequency much.

| T (K) | All atoms of S15 | O | Ti | Mn | Se |
| --- | --- | --- | --- | --- | --- |
| 600 | 47% | 34% | 29% | 48% | 64% |

The bars cover the sampling alone. Incoherent scattering, absorption, scattering by several phonons and the modes' widths are left out, as is which Q and E an instrument can reach. In S15 47% of the rms force at 600 K isn't harmonic, so its values at that temperature and above are rough. No separate long-range electric term is added to the phonons, so the splitting of longitudinal from transverse optical modes is missing at Γ and rough near it. The potential has no spins, and magnetic scattering is left out.

## Powder patterns and thermal motion of polymorph S15

DFT here is VASP in r²SCAN+rVV10.

The phonons here are calculated in the learned interatomic potential that was used for the structure search.

A powder pattern is how a laboratory would recognise the phase. The lines' places follow from the cell by Bragg's law, λ = 2d sin θ, and their strengths from the structure factor F = Σ f·exp(−2π² g·U·g)·exp(2πi g·r), summed over the atoms. Here g is the reciprocal vector of length 1/d, r an atom's place, U its tensor of mean square displacements, and f its scattering strength. For X-rays f starts at the atomic number and falls with sin θ/λ, and for neutrons it's a fixed length, which doesn't grow with the atomic number. Both come from standard tables for neutral, natural atoms. The wavelength is set to λ = 1.5406 Å (copper Kα₁) throughout.

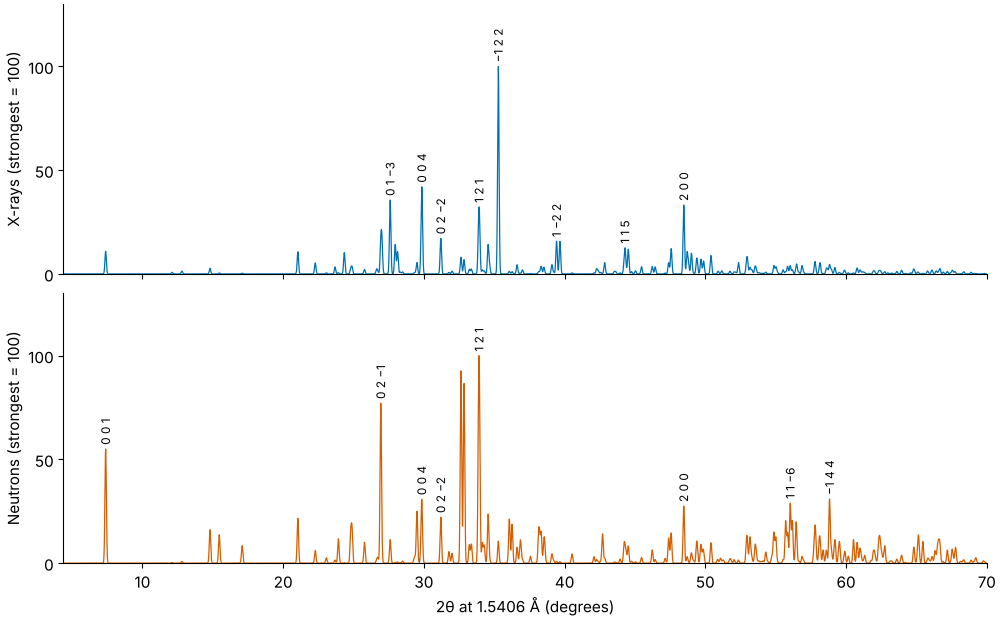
The calculated powder pattern of S15, for X-rays (top) and neutrons (bottom). Lines are given a full width of 0.12°, and some strong peaks are labelled, in the conventional cell of S15, by the reflection that adds the most at their top.

### Polymorph S15

DFT's static cell, in P1, has a = 3.746, b = 7.385 and c = 12.340 Å, with α = 77.8°, β = 89.5° and γ = 89.9°. The thermal strain comes from the learned potential's phonons in twelve strained cells. To first order it is the elastic compliance times Σ E·γ/V, where E is a mode's energy with its zero-point part, γ its Grüneisen tensor and V the volume. At 300 K that gives 0.21%, 1.15% and −0.91% along a, b and c. The cell then has a = 3.753, b = 7.470 and c = 12.228 Å, with α = 78.0°, β = 89.7° and γ = 90.1°, which is 0.5% larger in volume. The fractional coordinates are left as DFT's.

#### Thermal motion

An atom of mass m has U = Σ E·e·e*/(m·ω²), averaged over the mesh's wave vectors and summed over the branches, where E is a mode's energy with its zero-point part and e the atom's part of its eigenvector. These come from the learned potential's harmonic phonons, on a mesh of 18×10×6. A finite mesh misses a little of the longest waves' motion. At 300 K the distinct sites have the following, in Å², with B = 8π²U for the mean.

| Element and Wyckoff letter | x | y | z | Least U | Middle | Greatest | Mean U | B |
| --- | --- | --- | --- | --- | --- | --- | --- | --- |
| O a | 0.2485 | 0.6143 | 0.9419 | 0.0051 | 0.0075 | 0.0200 | 0.0109 | 0.86 |
| O a | 0.7463 | 0.8670 | 0.0262 | 0.0090 | 0.0108 | 0.0144 | 0.0114 | 0.90 |
| O a | 0.7461 | 0.4152 | 0.0396 | 0.0047 | 0.0085 | 0.0164 | 0.0099 | 0.78 |
| O a | 0.2485 | 0.1989 | 0.9452 | 0.0090 | 0.0093 | 0.0136 | 0.0106 | 0.84 |
| Ti a | 0.2465 | 0.3560 | 0.0342 | 0.0045 | 0.0067 | 0.0103 | 0.0072 | 0.57 |
| Ti a | 0.7482 | 0.6859 | 0.9547 | 0.0050 | 0.0059 | 0.0109 | 0.0072 | 0.57 |
| Mn a | 0.7418 | 0.8460 | 0.1951 | 0.0112 | 0.0129 | 0.0131 | 0.0124 | 0.98 |
| Mn a | 0.7498 | 0.1194 | 0.8972 | 0.0094 | 0.0096 | 0.0160 | 0.0117 | 0.92 |
| Mn a | 0.7411 | 0.3229 | 0.2796 | 0.0101 | 0.0130 | 0.0182 | 0.0138 | 1.09 |
| Mn a | 0.2538 | 0.6700 | 0.7161 | 0.0103 | 0.0143 | 0.0356 | 0.0200 | 1.58 |
| Se a | 0.7521 | 0.8874 | 0.7649 | 0.0094 | 0.0100 | 0.0113 | 0.0102 | 0.81 |
| Se a | 0.7359 | 0.6995 | 0.4175 | 0.0101 | 0.0109 | 0.0152 | 0.0120 | 0.95 |
| Se a | 0.7536 | 0.4214 | 0.7327 | 0.0089 | 0.0111 | 0.0127 | 0.0109 | 0.86 |
| Se a | 0.2410 | 0.5726 | 0.2276 | 0.0079 | 0.0094 | 0.0317 | 0.0163 | 1.29 |
| Se a | 0.2393 | 0.2979 | 0.5898 | 0.0109 | 0.0131 | 0.0238 | 0.0159 | 1.26 |
| Se a | 0.2678 | 0.8471 | 0.4969 | 0.0109 | 0.0115 | 0.0199 | 0.0141 | 1.11 |
| Se a | 0.2427 | 0.1038 | 0.2133 | 0.0071 | 0.0087 | 0.0112 | 0.0090 | 0.71 |
| Se a | 0.7458 | 0.1720 | 0.4900 | 0.0092 | 0.0105 | 0.0136 | 0.0111 | 0.87 |

| T (K) | Mean U of O | Mean U of Ti | Mean U of Mn | Mean U of Se |
| --- | --- | --- | --- | --- |
| 0 | 0.0036 | 0.0017 | 0.0027 | 0.0021 |
| 100 | 0.0051 | 0.0030 | 0.0054 | 0.0046 |
| 200 | 0.0077 | 0.0050 | 0.0098 | 0.0084 |
| 300 | 0.0107 | 0.0072 | 0.0145 | 0.0124 |
| 400 | 0.0138 | 0.0095 | 0.0191 | 0.0165 |
| 600 | 0.0202 | 0.0140 | 0.0286 | 0.0246 |
| 900 | 0.0300 | 0.0209 | 0.0428 | 0.0369 |

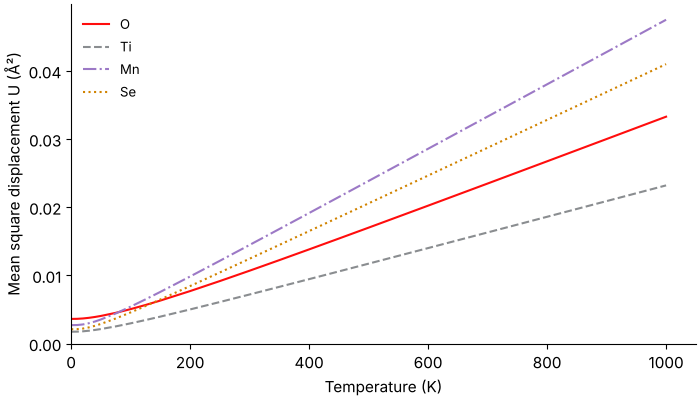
The harmonic mean square displacement along one direction in S15, averaged over directions and over each element's atoms. What remains at 0 K is zero-point motion.

#### The strongest X-ray line, worked through

For −1 2 2, d = 2.5411 Å, so 2θ = 35.29° and sin θ/λ = 0.1968 per Å. Each element's sum is over its atoms in the calculated cell of 18, and holds their phases and thermal factors.

| Element | f (electrons) | Sum, real part | Imaginary part |
| --- | --- | --- | --- |
| O | 5.68 | 3.018 | 0.583 |
| Ti | 16.15 | −1.917 | −0.408 |
| Mn | 19.12 | −2.609 | 1.868 |
| Se | 27.09 | −6.773 | 0.520 |

Adding f times each sum gives |F| = 251.5 electrons. The line's strength is |F|² times the number of equivalent reflections, 2, times the Lorentz and polarisation factor (1 + cos²2θ)/(sin²θ·cos θ) = 19.0. Neutrons have the same form without the factor 1 + cos²2θ.

#### Lines

From 2θ = 3.1° to 70°, 240 distinct reflections reach 1% of the strongest for X-rays or for neutrons. These are the 150 strongest. Reflections that overlap are listed apart.

| h k l | d (Å) | 2θ (°) | Equivalents | X-ray F (electrons) | X-ray strength (strongest = 100) | Neutron F (fm) | Neutron strength (strongest = 100) |
| --- | --- | --- | --- | --- | --- | --- | --- |
| 0 0 1 | 11.9607 | 7.39 | 2 | 23.3 | 21.6 | 14.2 | 59.4 |
| 0 0 2 | 5.9803 | 14.80 | 2 | 23.5 | 5.4 | 15.3 | 17.4 |
| 0 1 −1 | 5.7285 | 15.46 | 2 | 10.4 | 1.0 | 14.7 | 14.8 |
| 0 1 2 | 5.1862 | 17.08 | 2 | 9.6 | 0.7 | 12.7 | 9.1 |
| 0 1 −2 | 4.2183 | 21.04 | 2 | 66.8 | 21.2 | 24.9 | 23.2 |
| 0 0 3 | 3.9869 | 22.28 | 2 | 50.0 | 10.5 | 14.0 | 6.5 |
| 1 0 0 | 3.7534 | 23.69 | 2 | 42.4 | 6.7 | 7.3 | 1.6 |
| 0 2 1 | 3.7166 | 23.92 | 2 | 18.2 | 1.2 | 20.8 | 12.7 |
| 0 2 0 | 3.6536 | 24.34 | 2 | 76.3 | 20.4 | 2.3 | 0.1 |
| 1 0 1 | 3.5879 | 24.80 | 2 | 36.2 | 4.4 | 23.0 | 14.3 |
| 1 0 −1 | 3.5746 | 24.89 | 2 | 44.5 | 6.6 | 25.3 | 17.2 |
| 0 2 2 | 3.4533 | 25.78 | 2 | 37.2 | 4.3 | 20.7 | 10.8 |
| 1 −1 0 | 3.3438 | 26.64 | 2 | 38.0 | 4.2 | 7.6 | 1.4 |
| 0 2 −1 | 3.3074 | 26.94 | 2 | 99.2 | 27.8 | 59.7 | 82.7 |
| 1 1 1 | 3.2981 | 27.01 | 2 | 73.9 | 15.3 | 4.8 | 0.5 |
| −1 1 1 | 3.2976 | 27.02 | 2 | 71.6 | 14.4 | 7.2 | 1.2 |
| 0 1 −3 | 3.2291 | 27.60 | 2 | 162.2 | 70.6 | 23.5 | 12.2 |
| 1 0 2 | 3.1885 | 27.96 | 2 | 103.7 | 28.1 | 4.1 | 0.4 |
| 1 0 −2 | 3.1698 | 28.13 | 2 | 90.7 | 21.2 | 5.5 | 0.6 |
| 0 2 3 | 3.0248 | 29.51 | 2 | 68.2 | 10.8 | 37.1 | 26.8 |
| 0 1 4 | 2.9941 | 29.82 | 2 | 82.1 | 15.4 | 22.4 | 9.6 |
| 0 0 4 | 2.9902 | 29.86 | 2 | 177.3 | 71.4 | 36.6 | 25.6 |
| 0 2 −2 | 2.8642 | 31.20 | 2 | 128.3 | 34.0 | 36.9 | 23.9 |
| 1 −1 2 | 2.8135 | 31.78 | 2 | 27.4 | 1.5 | 18.8 | 6.0 |
| 1 1 −2 | 2.7947 | 32.00 | 2 | 36.8 | 2.6 | 17.5 | 5.1 |
| 1 0 3 | 2.7418 | 32.63 | 2 | 92.3 | 16.0 | 78.7 | 100.0 |
| 1 0 −3 | 2.7240 | 32.85 | 2 | 85.9 | 13.6 | 76.5 | 93.5 |
| 1 1 3 | 2.6942 | 33.23 | 2 | 49.4 | 4.4 | 24.6 | 9.5 |
| −1 1 3 | 2.6826 | 33.37 | 2 | 51.3 | 4.7 | 25.2 | 9.8 |
| −1 2 1 | 2.6433 | 33.89 | 2 | 143.0 | 35.3 | 64.7 | 63.1 |
| 1 2 1 | 2.6386 | 33.95 | 2 | 156.1 | 41.9 | 67.0 | 67.5 |
| 1 −2 0 | 2.6230 | 34.16 | 2 | 47.2 | 3.8 | 26.5 | 10.5 |
| 1 2 0 | 2.6131 | 34.29 | 2 | 40.4 | 2.7 | 24.8 | 9.1 |
| 0 2 4 | 2.5931 | 34.56 | 2 | 128.4 | 27.3 | 41.8 | 25.3 |
| 0 1 −4 | 2.5855 | 34.67 | 2 | 68.1 | 7.6 | 10.9 | 1.7 |
| 1 2 2 | 2.5416 | 35.29 | 2 | 249.8 | 98.7 | 20.2 | 5.7 |
| −1 2 2 | 2.5411 | 35.29 | 2 | 251.5 | 100.0 | 20.2 | 5.7 |
| 0 3 1 | 2.4900 | 36.04 | 2 | 18.2 | 0.5 | 15.6 | 3.3 |
| 1 −2 1 | 2.4879 | 36.07 | 2 | 37.2 | 2.1 | 38.8 | 20.2 |
| 1 2 −1 | 2.4751 | 36.27 | 2 | 38.9 | 2.3 | 39.0 | 20.2 |
| 0 2 −3 | 2.4518 | 36.62 | 2 | 76.4 | 8.5 | 25.1 | 8.2 |
| 0 3 2 | 2.4398 | 36.81 | 2 | 18.4 | 0.5 | 16.9 | 3.7 |
| 0 3 0 | 2.4357 | 36.87 | 2 | 11.9 | 0.2 | 27.9 | 10.0 |
| 0 1 5 | 2.4274 | 37.00 | 2 | 52.3 | 3.9 | 11.7 | 1.8 |
| 0 0 5 | 2.3921 | 37.57 | 2 | 17.5 | 0.4 | 17.0 | 3.6 |
| 1 2 3 | 2.3573 | 38.15 | 2 | 35.5 | 1.7 | 31.6 | 12.1 |
| −1 2 3 | 2.3531 | 38.22 | 2 | 30.8 | 1.3 | 31.2 | 11.8 |
| 1 1 4 | 2.3463 | 38.33 | 2 | 69.5 | 6.4 | 26.5 | 8.4 |
| 1 0 4 | 2.3462 | 38.33 | 2 | 25.7 | 0.9 | 24.3 | 7.1 |
| −1 1 4 | 2.3349 | 38.53 | 2 | 68.5 | 6.1 | 27.8 | 9.2 |
| 1 0 −4 | 2.3313 | 38.59 | 2 | 22.5 | 0.7 | 24.7 | 7.3 |
| 0 3 3 | 2.3022 | 39.10 | 2 | 83.5 | 8.8 | 20.4 | 4.8 |
| 1 −2 2 | 2.2837 | 39.43 | 2 | 158.8 | 31.2 | 8.8 | 0.9 |
| 1 2 −2 | 2.2703 | 39.67 | 2 | 159.9 | 31.2 | 8.3 | 0.8 |
| 0 2 5 | 2.2243 | 40.52 | 2 | 29.6 | 1.0 | 20.9 | 4.8 |
| 0 1 −5 | 2.1454 | 42.08 | 2 | 30.4 | 1.0 | 18.2 | 3.4 |
| 0 3 4 | 2.1160 | 42.70 | 2 | 13.7 | 0.2 | 39.1 | 15.1 |
| 0 2 −4 | 2.1091 | 42.84 | 2 | 100.2 | 10.3 | 11.8 | 1.4 |
| 1 −3 0 | 2.0467 | 44.22 | 2 | 56.8 | 3.1 | 20.3 | 3.8 |
| 1 2 −3 | 2.0465 | 44.22 | 2 | 49.0 | 2.3 | 19.0 | 3.4 |
| 1 1 5 | 2.0433 | 44.29 | 2 | 148.3 | 21.0 | 24.6 | 5.6 |
| 1 3 0 | 2.0397 | 44.38 | 2 | 58.3 | 3.2 | 21.9 | 4.4 |
| −1 1 5 | 2.0333 | 44.52 | 2 | 150.1 | 21.2 | 25.7 | 6.1 |
| 1 0 −5 | 2.0113 | 45.04 | 2 | 56.9 | 3.0 | 8.6 | 0.7 |
| 0 0 6 | 1.9934 | 45.46 | 2 | 87.8 | 6.9 | 18.2 | 2.9 |
| 1 −3 1 | 1.9624 | 46.22 | 2 | 82.0 | 5.8 | 12.4 | 1.3 |
| −1 3 3 | 1.9623 | 46.23 | 2 | 22.9 | 0.5 | 18.8 | 3.0 |
| 1 3 −1 | 1.9540 | 46.43 | 2 | 88.4 | 6.7 | 14.8 | 1.9 |
| 1 2 5 | 1.9167 | 47.39 | 2 | 109.9 | 9.9 | 38.1 | 12.0 |
| −1 2 5 | 1.9104 | 47.56 | 2 | 105.7 | 9.1 | 37.1 | 11.3 |
| 0 3 −3 | 1.9095 | 47.58 | 2 | 138.8 | 15.6 | 23.8 | 4.7 |
| 2 0 0 | 1.8767 | 48.47 | 2 | 290.7 | 65.8 | 61.0 | 29.7 |
| 1 −1 5 | 1.8682 | 48.70 | 2 | 160.7 | 19.9 | 20.5 | 3.3 |
| 0 4 1 | 1.8646 | 48.80 | 2 | 110.4 | 9.3 | 6.7 | 0.4 |
| 1 1 −5 | 1.8571 | 49.01 | 2 | 156.9 | 18.7 | 18.0 | 2.5 |
| 1 −2 4 | 1.8441 | 49.38 | 2 | 116.2 | 10.1 | 30.2 | 7.1 |
| 1 −3 2 | 1.8423 | 49.43 | 2 | 69.7 | 3.6 | 12.3 | 1.2 |
| 1 3 −2 | 1.8336 | 49.68 | 2 | 78.3 | 4.5 | 14.5 | 1.6 |
| 1 2 −4 | 1.8334 | 49.69 | 2 | 109.6 | 8.8 | 28.2 | 6.1 |
| 0 1 −6 | 1.8291 | 49.81 | 2 | 51.4 | 1.9 | 24.1 | 4.4 |
| 0 4 0 | 1.8268 | 49.88 | 2 | 125.7 | 11.5 | 24.4 | 4.5 |
| 0 4 3 | 1.8092 | 50.40 | 2 | 156.7 | 17.5 | 37.5 | 10.5 |
| −1 1 6 | 1.7837 | 51.17 | 2 | 65.1 | 2.9 | 9.6 | 0.7 |
| 0 1 7 | 1.7462 | 52.35 | 2 | 128.8 | 10.8 | 15.1 | 1.6 |
| 0 3 6 | 1.7287 | 52.92 | 2 | 120.8 | 9.3 | 38.5 | 10.2 |
| 0 4 4 | 1.7266 | 52.99 | 2 | 134.7 | 11.5 | 33.5 | 7.7 |
| 0 3 −4 | 1.7214 | 53.16 | 2 | 96.3 | 5.8 | 43.1 | 12.7 |
| 2 −1 2 | 1.7190 | 53.25 | 2 | 47.6 | 1.4 | 21.3 | 3.1 |
| 1 2 6 | 1.7168 | 53.32 | 2 | 72.8 | 3.3 | 16.8 | 1.9 |
| −1 2 6 | 1.7108 | 53.52 | 2 | 81.2 | 4.1 | 20.4 | 2.8 |
| 2 1 −2 | 1.7104 | 53.54 | 2 | 49.9 | 1.5 | 24.6 | 4.1 |
| 0 0 7 | 1.7087 | 53.59 | 2 | 77.8 | 3.7 | 26.7 | 4.8 |
| 0 2 7 | 1.6882 | 54.29 | 2 | 52.7 | 1.7 | 29.2 | 5.7 |
| −1 4 1 | 1.6718 | 54.87 | 2 | 99.3 | 5.8 | 47.8 | 14.9 |
| 1 4 1 | 1.6680 | 55.01 | 2 | 93.2 | 5.1 | 44.6 | 12.9 |
| 0 4 −2 | 1.6537 | 55.52 | 2 | 82.4 | 3.9 | 16.6 | 1.7 |
| 1 −1 6 | 1.6487 | 55.71 | 2 | 43.2 | 1.1 | 51.8 | 17.0 |
| 1 −4 0 | 1.6450 | 55.84 | 2 | 112.8 | 7.2 | 49.2 | 15.3 |
| 1 4 0 | 1.6401 | 56.02 | 2 | 111.5 | 7.0 | 49.3 | 15.3 |
| 1 1 −6 | 1.6398 | 56.04 | 2 | 42.3 | 1.0 | 50.3 | 15.9 |
| 2 −2 1 | 1.6359 | 56.18 | 2 | 84.4 | 4.0 | 59.0 | 21.8 |
| 2 2 −1 | 1.6286 | 56.46 | 2 | 70.1 | 2.7 | 53.0 | 17.4 |
| 2 −1 3 | 1.6275 | 56.50 | 2 | 113.2 | 7.0 | 19.8 | 2.4 |
| 2 1 −3 | 1.6177 | 56.87 | 2 | 121.5 | 8.0 | 23.6 | 3.4 |
| 2 2 3 | 1.5960 | 57.72 | 2 | 41.0 | 0.9 | 31.0 | 5.8 |
| 2 0 4 | 1.5942 | 57.79 | 2 | 126.7 | 8.4 | 32.9 | 6.5 |
| 2 1 4 | 1.5937 | 57.81 | 2 | 53.1 | 1.5 | 22.7 | 3.1 |
| −2 2 3 | 1.5934 | 57.82 | 2 | 62.7 | 2.0 | 39.8 | 9.5 |
| 1 1 7 | 1.5867 | 58.09 | 2 | 24.3 | 0.3 | 33.7 | 6.7 |
| 2 0 −4 | 1.5849 | 58.16 | 2 | 137.0 | 9.7 | 36.7 | 8.0 |
| −1 1 7 | 1.5797 | 58.37 | 2 | 25.4 | 0.3 | 34.0 | 6.8 |
| 2 −2 2 | 1.5741 | 58.60 | 2 | 96.4 | 4.7 | 33.9 | 6.7 |
| 1 3 6 | 1.5720 | 58.68 | 2 | 84.2 | 3.6 | 7.1 | 0.3 |
| 1 4 4 | 1.5688 | 58.82 | 2 | 63.9 | 2.0 | 49.6 | 14.3 |
| 1 −3 4 | 1.5685 | 58.83 | 2 | 25.6 | 0.3 | 25.2 | 3.7 |
| −1 4 4 | 1.5685 | 58.83 | 2 | 70.0 | 2.5 | 50.9 | 15.1 |
| −1 3 6 | 1.5684 | 58.83 | 2 | 90.5 | 4.1 | 5.3 | 0.2 |
| 2 2 −2 | 1.5654 | 58.95 | 2 | 92.7 | 4.3 | 34.7 | 7.0 |
| 1 3 −4 | 1.5609 | 59.14 | 2 | 26.1 | 0.3 | 26.3 | 4.0 |
| 0 3 7 | 1.5594 | 59.20 | 2 | 102.0 | 5.1 | 20.7 | 2.5 |
| 1 0 7 | 1.5589 | 59.22 | 2 | 43.3 | 0.9 | 38.3 | 8.5 |
| 0 3 −5 | 1.5530 | 59.47 | 2 | 43.4 | 0.9 | 30.6 | 5.4 |
| 1 0 −7 | 1.5513 | 59.54 | 2 | 46.2 | 1.0 | 38.8 | 8.6 |
| 0 4 −3 | 1.5437 | 59.87 | 2 | 75.7 | 2.8 | 23.0 | 3.0 |
| 1 2 7 | 1.5424 | 59.92 | 2 | 55.2 | 1.5 | 27.3 | 4.2 |
| −1 2 7 | 1.5369 | 60.16 | 2 | 47.5 | 1.1 | 25.4 | 3.6 |
| 0 1 8 | 1.5284 | 60.53 | 2 | 45.4 | 1.0 | 46.8 | 12.2 |
| 2 2 4 | 1.5225 | 60.79 | 2 | 106.2 | 5.3 | 43.6 | 10.6 |
| −2 2 4 | 1.5182 | 60.98 | 2 | 86.3 | 3.4 | 35.1 | 6.8 |
| 1 −4 2 | 1.5163 | 61.06 | 2 | 55.0 | 1.4 | 24.7 | 3.3 |
| 1 4 −2 | 1.5104 | 61.33 | 2 | 50.6 | 1.2 | 26.8 | 3.9 |
| 0 2 8 | 1.4970 | 61.93 | 2 | 70.7 | 2.2 | 27.8 | 4.2 |
| 2 −3 0 | 1.4893 | 62.29 | 2 | 16.3 | 0.1 | 25.6 | 3.5 |
| 0 5 1 | 1.4883 | 62.34 | 2 | 52.6 | 1.2 | 31.7 | 5.4 |
| 1 −2 6 | 1.4869 | 62.40 | 2 | 59.3 | 1.5 | 36.9 | 7.3 |
| 2 2 −3 | 1.4856 | 62.47 | 2 | 63.1 | 1.7 | 24.8 | 3.3 |
| 2 3 0 | 1.4839 | 62.54 | 2 | 8.3 | 0.0 | 27.4 | 4.0 |
| 1 2 −6 | 1.4794 | 62.76 | 2 | 64.5 | 1.8 | 39.2 | 8.1 |
| 0 2 −7 | 1.4374 | 64.81 | 2 | 90.9 | 3.3 | 34.4 | 6.0 |
| 0 4 −4 | 1.4321 | 65.08 | 2 | 46.6 | 0.9 | 28.1 | 4.0 |
| 1 −4 3 | 1.4306 | 65.16 | 2 | 38.6 | 0.6 | 49.0 | 12.0 |
| 1 4 −3 | 1.4248 | 65.45 | 2 | 36.1 | 0.5 | 47.6 | 11.3 |
| 0 1 −8 | 1.4084 | 66.31 | 2 | 3.6 | 0.0 | 32.0 | 5.0 |
| 2 3 4 | 1.4050 | 66.50 | 2 | 7.1 | 0.0 | 38.0 | 7.0 |
| 1 4 6 | 1.4037 | 66.57 | 2 | 68.8 | 1.8 | 25.4 | 3.1 |
| −2 3 4 | 1.4031 | 66.60 | 2 | 13.3 | 0.1 | 35.9 | 6.3 |
| 0 4 7 | 1.4016 | 66.68 | 2 | 97.4 | 3.6 | 35.3 | 6.0 |
| 1 0 8 | 1.3921 | 67.19 | 2 | 77.5 | 2.3 | 37.5 | 6.8 |
| 1 0 −8 | 1.3858 | 67.54 | 2 | 76.2 | 2.2 | 36.5 | 6.4 |
| 0 5 5 | 1.3813 | 67.79 | 2 | 8.3 | 0.0 | 38.1 | 6.9 |

### Limits

As a test, six supercells were drawn from the harmonic phonons' own distribution of displacements, with zero-point motion. This is the rms force that the harmonic constants miss in them, as a share of the whole, at the first of 100, 300 and 600 K where it passes 40%. The test's supercell is smaller than the phonons', and has harmonic constants of its own. A large share need not shift an element's mean frequency much.

| T (K) | All atoms of S15 | O | Ti | Mn | Se |
| --- | --- | --- | --- | --- | --- |
| 600 | 47% | 34% | 29% | 48% | 64% |

Texture, absorption, anomalous scattering and diffuse scattering are left out. The neutron pattern is the nuclei's alone, with no magnetic lines. In S15 47% of the rms force at 600 K isn't harmonic, so its values at that temperature and above are rough. No separate long-range electric term is added to the phonons, so the splitting of longitudinal from transverse optical modes is missing at Γ and rough near it. Fluorescence from Mn would raise the background at this wavelength (copper Kα₁).

## Local structure and the atoms' vibrations of polymorph S15

The phonons here are calculated in the learned interatomic potential that was used for the structure search.

Total scattering and X-ray absorption fine structure see distances between atoms, blurred by vibration. Neighbours tend to move together, so the blur is less than their separate motions would give. For two atoms joined by the unit vector d, the mean square relative displacement is σ² = d·U₁·d + d·U₂·d − 2⟨(d·u₁)(d·u₂)⟩, where U is an atom's own mean square displacement and the last term is summed over all the phonons with their phases.

### Polymorph S15

The phonons are the learned potential's, from a supercell of 2214 atoms and a mesh of 18×10×6 wave vectors. Distances are those of its static structure, with no thermal expansion.

#### Near contacts

Each row is a set of contacts that symmetry makes equal, in the first shell of its two elements. Two elements are listed if their shortest distance is within 1.25 times the larger of their nearest-neighbour distances. A shell ends at the widest gap in their distances that begins within 1.35 times the shortest. σ² is in Å². The last column is the share of the two atoms' separate motion at 300 K that their moving together removes.

| Pair | Length (Å) | In the primitive cell | σ² at 20 K | σ² at 100 K | σ² at 200 K | σ² at 300 K | σ² at 450 K | σ² at 600 K | Correlation |
| --- | --- | --- | --- | --- | --- | --- | --- | --- | --- |
| Ti–O | 1.740 | 1 | 0.0018 | 0.0018 | 0.0019 | 0.0020 | 0.0023 | 0.0027 | 88% |
| Ti–O | 1.750 | 1 | 0.0019 | 0.0019 | 0.0020 | 0.0021 | 0.0024 | 0.0028 | 89% |
| Ti–O | 1.925 | 1 | 0.0026 | 0.0027 | 0.0030 | 0.0035 | 0.0044 | 0.0055 | 64% |
| Ti–O | 1.927 | 1 | 0.0026 | 0.0027 | 0.0030 | 0.0035 | 0.0045 | 0.0055 | 64% |
| Ti–O | 1.959 | 1 | 0.0028 | 0.0029 | 0.0033 | 0.0040 | 0.0052 | 0.0065 | 64% |
| Ti–O | 1.960 | 1 | 0.0028 | 0.0029 | 0.0034 | 0.0040 | 0.0052 | 0.0065 | 63% |
| Ti–O | 2.001 | 1 | 0.0032 | 0.0034 | 0.0039 | 0.0047 | 0.0063 | 0.0080 | 67% |
| Ti–O | 2.054 | 1 | 0.0036 | 0.0038 | 0.0045 | 0.0056 | 0.0075 | 0.0096 | 63% |
| Mn–O | 2.072 | 1 | 0.0034 | 0.0037 | 0.0045 | 0.0058 | 0.0078 | 0.0101 | 74% |
| Mn–O | 2.103 | 1 | 0.0037 | 0.0039 | 0.0048 | 0.0061 | 0.0083 | 0.0107 | 68% |
| Mn–O | 2.105 | 1 | 0.0037 | 0.0039 | 0.0048 | 0.0062 | 0.0084 | 0.0108 | 68% |
| Mn–O | 2.214 | 1 | 0.0052 | 0.0061 | 0.0087 | 0.0119 | 0.0170 | 0.0223 | 51% |
| Ti–Se | 2.483 | 1 | 0.0021 | 0.0022 | 0.0030 | 0.0039 | 0.0055 | 0.0072 | 79% |
| Ti–Se | 2.561 | 1 | 0.0023 | 0.0026 | 0.0036 | 0.0048 | 0.0069 | 0.0090 | 69% |
| Mn–Se | 2.598 | 1 | 0.0028 | 0.0034 | 0.0052 | 0.0074 | 0.0107 | 0.0141 | 75% |
| Mn–Se | 2.601 | 1 | 0.0027 | 0.0033 | 0.0050 | 0.0071 | 0.0103 | 0.0135 | 66% |
| Mn–Se | 2.607 | 1 | 0.0029 | 0.0035 | 0.0054 | 0.0075 | 0.0110 | 0.0145 | 62% |
| Mn–Se | 2.609 | 1 | 0.0029 | 0.0037 | 0.0058 | 0.0082 | 0.0120 | 0.0158 | 64% |
| Mn–Se | 2.612 | 1 | 0.0028 | 0.0034 | 0.0052 | 0.0073 | 0.0106 | 0.0140 | 68% |
| Mn–Se | 2.624 | 1 | 0.0030 | 0.0037 | 0.0058 | 0.0083 | 0.0120 | 0.0159 | 60% |
| Mn–Se | 2.625 | 1 | 0.0029 | 0.0035 | 0.0055 | 0.0077 | 0.0112 | 0.0148 | 68% |
| Mn–Se | 2.666 | 1 | 0.0034 | 0.0050 | 0.0083 | 0.0119 | 0.0176 | 0.0233 | 48% |
| Mn–Se | 2.687 | 1 | 0.0032 | 0.0042 | 0.0068 | 0.0097 | 0.0142 | 0.0188 | 62% |
| Mn–Se | 2.712 | 2 | 0.0035 | 0.0047 | 0.0078 | 0.0112 | 0.0164 | 0.0217 | 49% |
| Mn–Se | 2.717 | 1 | 0.0036 | 0.0048 | 0.0079 | 0.0114 | 0.0168 | 0.0222 | 46% |
| Mn–Se | 2.721 | 1 | 0.0036 | 0.0049 | 0.0081 | 0.0117 | 0.0172 | 0.0228 | 45% |
| Mn–Se | 2.723 | 1 | 0.0036 | 0.0049 | 0.0081 | 0.0117 | 0.0172 | 0.0228 | 46% |
| Mn–Se | 2.725 | 1 | 0.0036 | 0.0049 | 0.0082 | 0.0118 | 0.0173 | 0.0229 | 45% |
| Mn–Se | 2.738 | 1 | 0.0040 | 0.0063 | 0.0109 | 0.0158 | 0.0234 | 0.0310 | 70% |
| Mn–Se | 2.741 | 1 | 0.0032 | 0.0043 | 0.0069 | 0.0099 | 0.0145 | 0.0191 | 63% |
| Se–Se | 2.408 | 1 | 0.0020 | 0.0025 | 0.0038 | 0.0053 | 0.0077 | 0.0102 | 76% |
| Se–Se | 2.454 | 1 | 0.0022 | 0.0027 | 0.0040 | 0.0056 | 0.0081 | 0.0107 | 76% |
| Se–Se | 2.479 | 1 | 0.0024 | 0.0029 | 0.0045 | 0.0063 | 0.0092 | 0.0122 | 73% |
| Se–Se | 2.603 | 1 | 0.0044 | 0.0092 | 0.0170 | 0.0251 | 0.0373 | 0.0496 | 25% |
| Se–Se | 2.686 | 1 | 0.0045 | 0.0094 | 0.0173 | 0.0256 | 0.0381 | 0.0506 | 24% |

Where a shell is narrow, a measurement sees its thermal σ² and the static variance of its lengths added together. By kind, and split at any gap of over 0.2 Å, these are:

| Pair | Contacts in the primitive cell | Mean length (Å) | Static variance (Å²) | Thermal σ² at 20 K (Å²) | At 300 K | Range of lengths (Å) | Range of σ² at 300 K |
| --- | --- | --- | --- | --- | --- | --- | --- |
| Ti–O | 8 | 1.914 | 0.0111 | 0.0027 | 0.0037 | 1.740 to 2.054 | 0.0020 to 0.0056 |
| Mn–O | 4 | 2.124 | 0.0029 | 0.0040 | 0.0075 | 2.072 to 2.214 | 0.0058 to 0.0119 |
| Ti–Se | 2 | 2.522 | 0.0015 | 0.0022 | 0.0044 | 2.483 to 2.561 | 0.0039 to 0.0048 |
| Mn–Se | 17 | 2.672 | 0.0029 | 0.0032 | 0.0100 | 2.598 to 2.741 | 0.0071 to 0.0158 |
| Se–Se | 5 | 2.526 | 0.0106 | 0.0031 | 0.0136 | 2.408 to 2.686 | 0.0053 to 0.0256 |

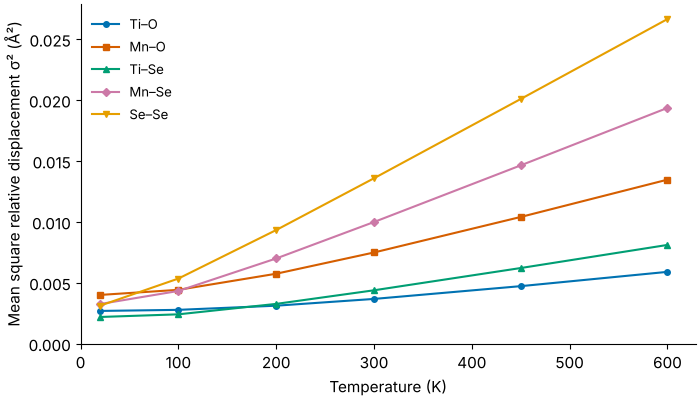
The mean σ² of each kind of near contact in S15. A stiff bond has a small value that rises slowly.

#### Pair distribution

Every pair within 13.5 Å adds a Gaussian of variance σ² at its distance. With ρᵢⱼ(r) the pairs of two elements per Å and per atom, each counted from both of its atoms, ρ the atoms per Å³ and w an element's weight, G(r) = Σ wᵢ·wⱼ·ρᵢⱼ(r)/(⟨w⟩²·r) − 4πr·ρ. Here ρ = 1/18.565. For X-rays w is taken as the atomic number, and for neutrons it is the natural element's scattering length in pymatgen's table. That length is negative for Mn and Ti, whose pairs with the other elements give negative peaks. At 300 K, in 1/Å²:

| r (Å) | X-rays | neutrons |
| --- | --- | --- |
| 1.20 | −0.81 | −0.81 |
| 1.30 | −0.88 | −0.88 |
| 1.40 | −0.95 | −0.95 |
| 1.50 | −1.02 | −1.02 |
| 1.60 | −1.08 | −1.09 |
| 1.70 | −0.95 | −2.22 |
| 1.80 | −1.03 | −2.20 |
| 1.90 | −0.89 | −3.42 |
| 2.00 | −0.79 | −4.32 |
| 2.10 | −1.01 | −3.55 |
| 2.20 | −1.29 | −2.32 |
| 2.30 | −1.18 | −1.04 |
| 2.40 | −0.04 | 1.27 |
| 2.50 | 1.36 | −0.22 |
| 2.60 | 2.28 | −5.37 |
| 2.70 | 1.80 | −5.86 |
| 2.80 | 0.29 | −2.71 |
| 2.90 | −0.69 | 0.30 |
| 3.00 | −0.72 | 1.70 |
| 3.10 | −0.60 | 2.23 |
| 3.20 | −0.77 | 2.82 |
| 3.30 | −0.70 | 3.06 |
| 3.40 | −0.53 | 2.89 |
| 3.50 | −0.05 | 3.48 |
| 3.60 | 0.88 | 5.69 |
| 3.70 | 2.08 | 8.78 |
| 3.80 | 2.26 | 8.59 |
| 3.90 | 1.53 | 5.40 |
| 4.00 | 0.88 | 1.46 |
| 4.10 | 0.42 | −2.55 |
| 4.20 | 0.19 | −4.82 |
| 4.30 | −0.03 | −4.60 |
| 4.40 | −0.27 | −4.26 |
| 4.50 | −0.41 | −5.17 |
| 4.60 | −0.75 | −5.54 |
| 4.70 | −1.15 | −4.53 |
| 4.80 | −1.35 | −3.08 |
| 4.90 | −1.40 | −2.00 |
| 5.00 | −1.32 | −0.98 |
| 5.10 | −0.79 | 0.24 |
| 5.20 | 0.04 | 1.71 |
| 5.30 | 0.52 | 3.04 |
| 5.40 | 0.40 | 3.24 |
| 5.50 | 0.04 | 1.93 |
| 5.60 | 0.01 | 0.22 |
| 5.70 | 0.29 | −0.29 |
| 5.80 | 0.75 | −0.58 |
| 5.90 | 1.03 | −1.39 |
| 6.00 | 0.89 | −1.14 |
| 6.10 | 0.51 | 0.85 |
| 6.20 | 0.06 | 2.96 |
| 6.30 | −0.22 | 3.79 |
| 6.40 | −0.28 | 3.70 |
| 6.50 | −0.03 | 3.61 |
| 6.60 | 0.46 | 2.69 |
| 6.70 | 0.74 | 0.59 |
| 6.80 | 0.37 | −1.46 |
| 6.90 | −0.56 | −2.86 |
| 7.00 | −1.45 | −3.93 |
| 7.10 | −1.80 | −4.42 |
| 7.20 | −1.46 | −3.46 |
| 7.30 | −0.49 | −0.84 |
| 7.40 | 0.50 | 1.96 |
| 7.50 | 0.58 | 2.45 |
| 7.60 | 0.02 | 0.13 |
| 7.70 | −0.13 | −2.71 |
| 7.80 | 0.21 | −4.31 |
| 7.90 | 0.52 | −4.66 |
| 8.00 | 0.61 | −3.72 |

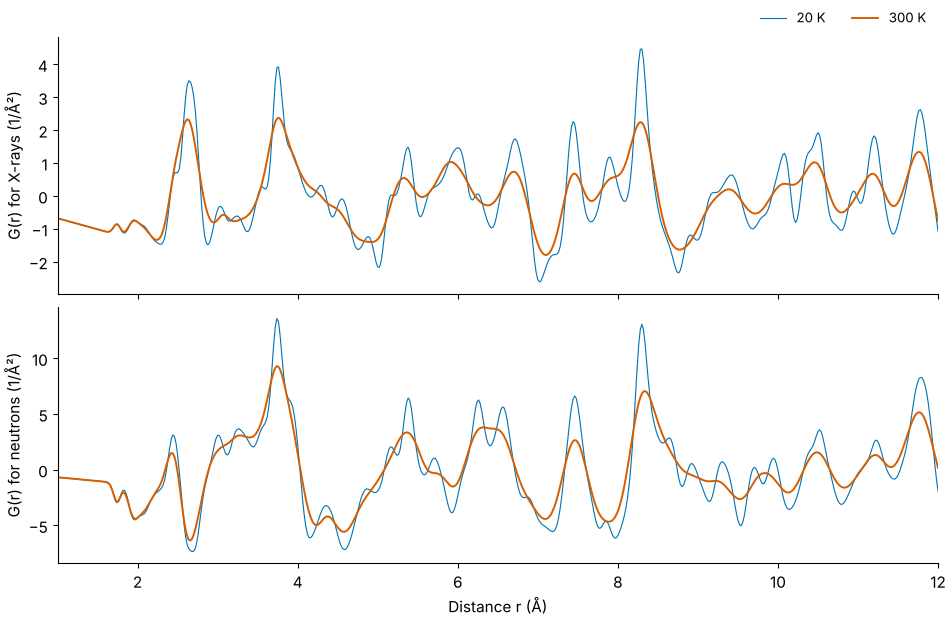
The reduced pair distribution function of S15 at 20 and 300 K, weighted for X-rays and for neutrons. The peaks' widths come from harmonic vibration alone, with no instrument's blur.

#### Kinetic energies and isotopes

An atom's kinetic energy K is half of its share of every mode's energy, and its mean force constant is its mass times its mean square angular frequency. K exceeds the classical 3kT/2 by an amount that, when hot, goes as the force constant over the mass, so among one element's sites the stiffest draws the heavy isotopes most. Modes too soft to count elsewhere are given their classical energy here. For a nominal isotope one unit heavier than the element's mean mass m, whether or not it has one, ln β = (K/kT − 3/2)/(m + 1), to first order in the mass. For the first site below at 300 K that is (53.215/25.852 − 1.5)/(16.00 + 1) = 32.85×10⁻³. Between two phases at equilibrium the difference of their 1000 ln β is the vibrational part of the fractionation, per thousand. In the heaviest elements the nucleus's size matters more.

| Element | Atoms | Nearest neighbour (Å) | K at 20 K (meV) | K at 300 K | K at 600 K | Force constant (N/m) | 1000 ln β at 300 K | At 600 K |
| --- | --- | --- | --- | --- | --- | --- | --- | --- |
| O | 1 | 1.959 | 39.846 | 53.215 | 85.373 | 204 | 32.85 | 8.89 |
| O | 1 | 1.740 | 37.579 | 52.855 | 85.384 | 207 | 32.03 | 8.91 |
| O | 1 | 1.925 | 39.537 | 53.249 | 85.454 | 207 | 32.93 | 8.99 |
| O | 1 | 1.750 | 39.250 | 53.505 | 85.685 | 215 | 33.51 | 9.25 |
| Ti | 1 | 1.750 | 29.216 | 47.686 | 82.349 | 374 | 7.05 | 1.90 |
| Ti | 1 | 1.740 | 29.394 | 47.865 | 82.469 | 385 | 7.19 | 1.94 |
| Mn | 1 | 2.072 | 13.614 | 40.631 | 78.496 | 82 | 1.28 | 0.33 |
| Mn | 1 | 2.103 | 15.175 | 41.143 | 78.762 | 106 | 1.64 | 0.42 |
| Mn | 1 | 2.598 | 13.208 | 40.491 | 78.422 | 76 | 1.18 | 0.30 |
| Mn | 1 | 2.609 | 12.978 | 40.529 | 78.442 | 77 | 1.21 | 0.31 |
| Se | 1 | 2.483 | 14.001 | 40.780 | 78.572 | 128 | 0.97 | 0.25 |
| Se | 1 | 2.454 | 12.133 | 40.263 | 78.306 | 94 | 0.72 | 0.18 |
| Se | 1 | 2.603 | 12.067 | 40.189 | 78.268 | 89 | 0.68 | 0.17 |
| Se | 1 | 2.607 | 11.197 | 40.106 | 78.227 | 84 | 0.64 | 0.16 |
| Se | 1 | 2.408 | 11.090 | 40.077 | 78.212 | 82 | 0.63 | 0.16 |
| Se | 1 | 2.454 | 12.274 | 40.316 | 78.333 | 98 | 0.74 | 0.19 |
| Se | 1 | 2.561 | 13.033 | 40.424 | 78.388 | 105 | 0.80 | 0.20 |
| Se | 1 | 2.408 | 13.258 | 40.545 | 78.449 | 112 | 0.85 | 0.22 |

### Limits

As a test, six supercells were drawn from the harmonic phonons' own distribution of displacements, with zero-point motion. This is the rms force that the harmonic constants miss in them, as a share of the whole, at the first of 100, 300 and 600 K where it passes 40%. The test's supercell is smaller than the phonons', and has harmonic constants of its own. A large share need not shift an element's mean frequency much.

| T (K) | All atoms of S15 | O | Ti | Mn | Se |
| --- | --- | --- | --- | --- | --- |
| 600 | 47% | 34% | 29% | 48% | 64% |

The motion is harmonic, so the peaks are symmetric. These values have no error bar of their own. The potential has no spins, so magnetic order, its heat capacity and its coupling to the lattice are left out. In S15 47% of the rms force at 600 K isn't harmonic, so its values at that temperature and above are rough. No separate long-range electric term is added to the phonons, so the splitting of longitudinal from transverse optical modes is missing at Γ and rough near it.
